# Simulated properties of YMnCNO3, polymorph S4

The nominal charges in YMnCNO3 are Y +3, Mn +2, C +4, N -3 and O -2. A structure search gave the polymorphs and their orderings their names. “The learned potential” is the interatomic potential of that search. Our DFT code, like VASP, is a plane-wave DFT code. r²SCAN+EpsX is a hybrid whose share of exact exchange is set by the crystal's calculated ε∞. These logs supplement a report on the compound, whose other calculations supply the inputs that aren't derived here.

S4, an ordered state, as relaxed in r²SCAN+rVV10 with no U, in fractional coordinates:
P1; a 3.590, b 7.542, c 13.169, α 104.8, β 91.2, γ 91.0
Y 0.440 0.210 0.314
Y 0.942 0.908 0.104
Y 0.939 0.235 0.819
Y 0.440 0.932 0.610
Mn 0.876 0.878 0.380
Mn 0.395 0.247 0.049
Mn 0.491 0.894 0.874
Mn 0.990 0.261 0.542
C 0.257 0.594 0.223
C 0.941 0.571 0.462
C 0.622 0.548 0.700
C 0.440 0.571 0.962
N 0.957 0.407 0.418
N 0.924 0.735 0.505
N 0.439 0.404 0.942
N 0.441 0.738 0.982
O 0.353 0.424 0.206
O 0.445 0.072 0.462
O 0.446 0.075 0.138
O 0.362 0.710 0.309
O 0.934 0.036 0.280
O 0.055 0.643 0.154
O 0.824 0.499 0.769
O 0.939 0.072 0.962
O 0.947 0.105 0.644
O 0.529 0.718 0.717
O 0.435 0.067 0.786
O 0.515 0.432 0.614
Y has 7 N/O at 2.16–2.57 Å; Mn has 4 or 5 N/O at 1.97–2.31 Å; C has 2 or 3 N/O at 1.22–1.30 Å.
By those neighbours, the Y polyhedra share corners and edges with one another and form sheets; the Mn polyhedra share corners with one another and form isolated groups and chains; no two C share an anion. All the bonds between cations and anions together form a three-dimensional network.

A calculation below may use another cell or other axes, or relax the structure again.

## Magnetism of YMnCNO3, polymorph S4

These runs look for the magnetic ground state. They fix a Hubbard U, try several fillings of the open shells, and go on to compare spin orders where there are any to compare.

Starting structure, polymorph S4, as r²SCAN+rVV10 relaxed it
atoms  volume (Å³ an atom)
28     12.309

Our DFT code, linear response in r²SCAN+U, polymorph S4, in a first state, with U in = Mn 4.0 eV, cell repeated 2×1×1
Crystal: 56 atoms, lattice volume = 689.301 Å³
Mn (atom 20 and its equivalents): n₀ = 5.1885, χ₀ = -0.0472 eV⁻¹, χ = -0.0404 eV⁻¹, U = 3.575 eV
Mn (atom 21 and its equivalents): n₀ = 5.1921, χ₀ = -0.0533 eV⁻¹, χ = -0.0442 eV⁻¹, U = 3.879 eV
Mn (atom 22 and its equivalents): n₀ = 5.1921, χ₀ = -0.0535 eV⁻¹, χ = -0.0443 eV⁻¹, U = 3.881 eV
Mn (atom 23 and its equivalents): n₀ = 5.1880, χ₀ = -0.0469 eV⁻¹, χ = -0.0402 eV⁻¹, U = 3.569 eV

Our DFT code, linear response in r²SCAN+U, polymorph S4, in the lowest state of the search below, with U in = Mn 3.73 eV, cell repeated 2×1×1
Crystal: 56 atoms, lattice volume = 689.301 Å³
Mn (atom 20 and its equivalents): n₀ = 5.1923, χ₀ = -0.0488 eV⁻¹, χ = -0.0415 eV⁻¹, U = 3.618 eV
Mn (atom 21 and its equivalents): n₀ = 5.1960, χ₀ = -0.0552 eV⁻¹, χ = -0.0454 eV⁻¹, U = 3.916 eV
Mn (atom 22 and its equivalents): n₀ = 5.1960, χ₀ = -0.0554 eV⁻¹, χ = -0.0455 eV⁻¹, U = 3.917 eV
Mn (atom 23 and its equivalents): n₀ = 5.1917, χ₀ = -0.0485 eV⁻¹, χ = -0.0413 eV⁻¹, U = 3.611 eV

U by element, polymorph S4. The U used comes from the state before the last search, as the mean over that element's sites, and the last column is how far it moves when recalculated in that search's lowest state
element  U used (eV)  from             change (eV)
Mn       3.73         linear response  0.04

Occupation-matrix control in r²SCAN+U, polymorph S4, Mn with 5 electrons: 5 of 5 starts converged (the shell has 1 high-spin filling), and the lowest 5 are listed
start                        above lowest (eV an ion)  gap (eV)  moments (μB)
↑ z2 xz yz x2-y2 xy, ↓ none  0.0000                    2.94      O |m| 0.01 to 0.15 Mn |m| 4.02 to 4.09
↑ xz yz x2-y2 xy, ↓ xz       1.8454                    2.16      Mn |m| 2.44 to 2.52
↑ xz yz x2-y2 xy, ↓ yz       1.8563                    1.96      Mn |m| 2.45 to 2.52
↑ xz yz xy, ↓ xz yz          2.3349                    3.02      Mn |m| 0.82 to 0.83
↑ xz yz xy, ↓ xz xy          2.3354                    3.13      Mn |m| 0.81 to 0.83

Our DFT code, U-ramping in r²SCAN+U, polymorph S4 (some columns)
ramp step   1: up U = 0.0000 eV  F+E_penalty+E_count = -40449.37898964 eV  (n_scf = 22, accepted)
ramp step   2: up U = 0.2500 eV  F+E_penalty+E_count = -40449.20259051 eV  (n_scf = 11, accepted)
ramp step   3: up U = 0.5000 eV  F+E_penalty+E_count = -40449.02998233 eV  (n_scf = 11, accepted)
ramp step   4: up U = 1.0000 eV  F+E_penalty+E_count = -40448.69568943 eV  (n_scf = 12, accepted)
ramp step   5: up U = 1.5000 eV  F+E_penalty+E_count = -40448.37525883 eV  (n_scf = 12, accepted)
ramp step   6: up U = 2.2500 eV  F+E_penalty+E_count = -40447.91890782 eV  (n_scf = 12, accepted)
ramp step   7: up U = 3.0000 eV  F+E_penalty+E_count = -40447.48960435 eV  (n_scf = 12, accepted)
ramp step   8: up U = 3.7300 eV  F+E_penalty+E_count = -40447.09569119 eV  (n_scf = 12, accepted)

The routes to the ground state at that U, polymorph S4. Each is named for its start, which the run is free to leave. The fillings tried have the nominal charge's count of electrons, or one within an electron of it. Where none of them beat the state that the search began with, an element's lowest filling is that state's
route                          E (eV)        gap (eV)  moments (μB)
lowest of all                  -40447.18658  3.578     Mn -4.08,+4.01,-4.00,+4.09
each element's lowest filling  -40447.09569  2.944     O |m| 0.01 to 0.15 Mn +4.09,+4.02,+4.02,+4.09
Our code's search              -40447.18658  3.578     Mn -4.08,+4.01,-4.00,+4.09
U-ramping                      -40447.09569  2.942     O |m| 0.01 to 0.15 Mn +4.09,+4.02,+4.02,+4.09

The state that goes on, after relaxation of the cell and atoms in r²SCAN+U+D4, polymorph S4
state      atoms  volume (Å³ an atom)  space group  E (eV)        gap (eV)  moments (μB)
filling 1  28     12.467               P-1          -40449.50568  3.031     O |m| 0.01 to 0.14 Mn +4.15,+4.08,+4.08,+4.15

The primitive cell to which the supercells and wavevectors below refer, and its spins, polymorph S4
a =   3.5853  -0.0052  -0.0015  (Å; length 3.585)
b =  -0.0695   7.5813   0.0026  (Å; length 7.582)
c =  -0.2653  -3.4709  12.8413  (Å; length 13.305)
element  fractional position   moment (μB)
Mn       0.8932 0.8796 0.3811  +4.15
Mn       0.4061 0.2465 0.0476  +4.08
Mn       0.4762 0.8949 0.8750  +4.08
Mn       0.9851 0.2616 0.5414  +4.15

Collinear spin orders in r²SCAN+U, polymorph S4: the lowest 14 of 36, each against parallel spins in its own supercell (rows of the matrix on the primitive cell)
supercell    spins     above parallel (meV a primitive cell)  gap (eV)
100/010/001  udud      -80.307                                3.64
100/010/001  uudd      -78.878                                3.62
100/020/001  udduduud  -74.243                                3.53
100/011/002  uududdud  -73.515                                3.52
100/020/001  uuuudddd  -72.773                                3.54
200/010/001  uudddduu  -60.385                                3.37
101/011/002  uudddduu  -59.568                                3.51
110/020/001  uuuddddu  -59.511                                3.52
200/010/001  uduududd  -58.727                                3.49
200/010/001  uududdud  -58.706                                3.48
100/011/002  ududdudu  -55.041                                3.42
101/011/002  uduududd  -54.156                                3.29
101/011/002  uududdud  -54.120                                3.29
100/011/002  uudddduu  -53.673                                3.44

The order that is called the lowest from here on, polymorph S4
udud in 100/010/001

Heisenberg fit, E = −Σ J s·s′ over pairs of unit spins within 7.0 Å, polymorph S4: 36 orders, rms energy 51.632 meV, rms miss of an order that is left out 1.492 meV
pair   distance (Å)  pairs a cell  J (meV)         error (meV)
Mn–Mn  3.05–3.05     1             -14.817         0.238
Mn–Mn  3.13–3.13     1             -5.236          0.237
Mn–Mn  3.59–3.59     4             -1.553          0.058
Mn–Mn  4.45–4.45     1             -6.026          0.282
Mn–Mn  4.56–4.56     1             -2.776          0.291
Mn–Mn  4.95–4.95     2             -3.596          0.203
Mn–Mn  5.64–5.64     1             -1.782          0.233
Mn–Mn  5.85–5.85     2             -0.219          0.129
Mn–Mn  5.95–5.96     3             -0.437          0.104
Mn–Mn  6.06–6.06     2             -0.062          0.128
Mn–Mn  6.12–6.12     2             -0.097          0.117
Mn–Mn  6.50–6.50     1             -0.214          0.236
Mn–Mn  6.74–6.74     2             -0.028          0.126
Mn–Mn  6.82–6.83     3             -0.037          0.099
Mn–Mn  6.86–6.86     1             not determined
Mn–Mn  6.90–6.90     2             -0.060          0.120

Our DFT code, HSE06, polymorph S4, the lowest order, run in supercell 100/010/001
Crystal: 28 atoms, lattice volume = 349.070 Å³
Magnetization: 0.0000 μB (106.0000 up, 106.0000 down)
Absolute magnetization: 19.5842 μB (∫|ρ↑−ρ↓|, with the PAW one-centre terms)
E sigma→0 (E₀):  -40367.125801 eV

Our DFT code, HSE06, polymorph S4, a rival (uudd in 100/010/001), run in supercell 100/010/001
Crystal: 28 atoms, lattice volume = 349.070 Å³
Magnetization: 0.0000 μB (106.0000 up, 106.0000 down)
Absolute magnetization: 19.6483 μB (∫|ρ↑−ρ↓|, with the PAW one-centre terms)
E sigma→0 (E₀):  -40367.122770 eV

That rival above the lowest order, polymorph S4. It is the closest among the orders that fit one supercell with the lowest, kept their moments before the hybrid and differ from it in the fitted pairs' alignments. The hybrid's difference is rounded to a hundredth of a meV
functional  meV a primitive cell
r²SCAN+U    1.429
HSE06       3.030

Classical Monte Carlo on the fitted couplings, without anisotropy, polymorph S4. Those that aren't determined keep the damped fit's own values. The order parameter m is the root of the spins' share in their strongest wavevector, and the other columns are the largest cell's. χ is from the net moment's mean square with nothing subtracted, so in a cell with a net moment it grows with the cell
T (K)  m, 320 spins  m, 1344 spins  m, 4320 spins  C (k_B a spin)  χ (μB/T a spin)  net moment / saturation  wavevector
7.46   0.899         0.889          0.884          1.02            0.0212           0.003                    0 0 0
9.9    0.859         0.849          0.843          1.02            0.0196           0.003                    0 0 0
12.2   0.821         0.802          0.800          1.00            0.0201           0.004                    0 0 0
16.2   0.746         0.723          0.712          1.09            0.0226           0.004                    0 0 0
20.1   0.652         0.624          0.600          1.56            0.0207           0.005                    0 0 0
26.7   0.401         0.268          0.178          1.10            0.0232           0.006                    0 0 0
35.4   0.280         0.164          0.101          0.69            0.0236           0.007                    0 0 0.167
47     0.246         0.139          0.084          0.67            0.0224           0.007                    0 0 0.167
58     0.232         0.128          0.077          0.44            0.0233           0.008                    0 0.1 0.833

Peaks in that Monte Carlo, polymorph S4
spins  peak of m's variance (K)  maximum of smoothed C (K)  its height (k_B a spin)
320    25.42                     23.1                       1.55
1344   25.03                     24.8                       1.67
4320   24.57                     23.1                       1.81
peak of m's variance for 8 sets of couplings drawn from the fit's errors, each cooled through half as many temperatures, 320 spins (K): 25.83, 25.28, 27.86, 27.15, 23.47, 23.3, 21.79, 22.16
their standard deviation (K): 2.27
m at the lowest temperature (2 K), from the smallest cell to the largest: 0.974, 0.972, 0.971
the largest cell's strongest wavevector at the 38 temperatures below the peak: 0 0 0 at 38
its highest m there: 0.971

The lowest order after its own relaxation in r²SCAN+U+D4, polymorph S4
state         atoms  volume (Å³ an atom)  space group  E (eV)        gap (eV)  moments (μB)
lowest order  28     12.449               P-1          -40449.59131  3.66      Mn +4.14,-4.07,+4.07,-4.14



Our DFT code, the lowest of the runs with spin–orbit coupling, polymorph S4. Fully relativistic potentials give this energy a zero of its own
Magnetization: |M| = 0.0000 μB,  M = (-0.0000, -0.0000, +0.0000) μB
E sigma→0 (E₀):  -40423.587909 eV
--- Hubbard shell moments (per corrected site; Tr N in electrons; μ in μ_B) ---
  shell 0 (Mn): Tr N=5.1897  μ_S=(+0.1618, -4.0005, +2.5442)  μ_L=(+0.0000, -0.0004, +0.0003)  μ=(+0.1618, -4.0009, +2.5444)
  shell 1 (Mn): Tr N=5.1955  μ_S=(-0.1607, +3.9739, -2.5272)  μ_L=(-0.0000, +0.0005, -0.0004)  μ=(-0.1607, +3.9744, -2.5276)
  shell 2 (Mn): Tr N=5.1955  μ_S=(+0.1607, -3.9737, +2.5271)  μ_L=(+0.0000, -0.0005, +0.0004)  μ=(+0.1607, -3.9742, +2.5275)
  shell 3 (Mn): Tr N=5.1897  μ_S=(-0.1618, +4.0006, -2.5442)  μ_L=(+0.0000, +0.0004, -0.0003)  μ=(-0.1618, +4.0009, -2.5445)

Our DFT code, high-frequency dielectric tensor by linear response in HSE06, polymorph S4, and the hybrid's share of exact exchange
  3.343   -0.076    0.060
 -0.076    4.043    0.243
  0.060    0.243    3.448
3 / trace = 3 / 10.835 = 0.277
Our DFT code warned that the k-mesh looks too coarse for this response.

On the structure relaxed in r2SCAN+EpsX+D4, polymorph S4 (28 atoms, P-1, 12.188 Å³ an atom). The gaps are between the points of a coarse k-mesh, and so are upper limits
method and order                E (eV)        gap (eV)  net moment (μB)  moments (μB)
r2SCAN+EpsX+D4, lowest order    -40440.4636   5.597     0.0              Mn +4.12,-4.04,+4.04,-4.12
r2SCAN+EpsX+D4, parallel spins  -40440.34329  4.671     20.0             O |m| 0.01 to 0.19 Mn +4.13,+4.06,+4.06,+4.13
HSE06+D4, lowest order          -40372.37051  4.112     0.0              Mn +4.07,-3.98,+3.98,-4.07

The lowest order's own cell after that relaxation, and its moments over 0.3 μB, polymorph S4
a =   3.5693  -0.0090  -0.0022  (Å; length 3.569)
b =  -0.0775   7.5179   0.0003  (Å; length 7.518)
c =  -0.2628  -3.4454  12.7178  (Å; length 13.179)
element  fractional position   moment (μB)
Mn       0.8954 0.8821 0.3817  +4.12
Mn       0.4030 0.2437 0.0470  -4.04
Mn       0.4775 0.8981 0.8758  +4.04
Mn       0.9836 0.2594 0.5409  -4.12

### Limits

An order is the lowest only among the collinear ones that were tried, and on the one state of the open shells that they started from. Any temperature is for classical spins with fitted couplings. For an open f shell that isn't half filled, those leave out the shell's large anisotropy, and the temperature is no prediction.

## Charges and bonding of YMnCNO3 in polymorph S4

It is one ordered structure, in space group P1.

Bader's analysis divides space at the surfaces across which the electron density has no gradient, so that each nucleus has a basin. The basins were found in the density of all electrons, rebuilt from the projector-augmented waves, with the weights of Yu and Trinkle in critic2. The smooth valence density was then added up in them, since a grid can't resolve the cusps at the nuclei.

The cell has 28 atoms, and these vectors in Å, which fix the axes x, y and z and all fractional coordinates: a₁ = (3.5901, -0.0164, -0.0061); a₂ = (-0.0934, 7.5414, 0.0295); a₃ = (-0.2711, -3.4063, 12.7177). The density is that of r²SCAN+rVV10 in VASP at 600 eV, on a 5×3×2 mesh of k-points, and is tabulated on a grid of 60×128×240 points. A Hubbard U − J of 1.8 eV on the d shell of Mn is added, as calculated in VASP for this composition, chosen within the range tried to match HSE06's moment, and the structure is kept as it was relaxed, without a U and with the relaxation's own spins. The spins are in the lowest collinear order that was found for a cell of 28 atoms, with opposed sublattices.

```
       N       E                     dE             d eps       ncg     rms          rms(c)
DAV:   1     0.505860763386E+04    0.50586E+04   -0.10175E+05  9776   0.230E+03
DAV:   2     0.734509984746E+03   -0.43241E+04   -0.41706E+04 11544   0.113E+03
DAV:   3    -0.211295535577E+03   -0.94581E+03   -0.87463E+03 15368   0.591E+02
DAV:   4    -0.405900758318E+03   -0.19461E+03   -0.18322E+03 16816   0.321E+02
DAV:   5    -0.441919183040E+03   -0.36018E+02   -0.35056E+02 16880   0.158E+02
DAV:   6    -0.449548276812E+03   -0.76291E+01   -0.74126E+01 16880   0.558E+01    0.841E+01
DAV:   7    -0.350999666965E+03    0.98549E+02   -0.98685E+01 14856   0.104E+02    0.614E+01
DAV:   8    -0.344479128614E+03    0.65205E+01   -0.56531E+01 16368   0.568E+01    0.539E+01
DAV:   9    -0.345024027511E+03   -0.54490E+00   -0.18299E+01 16256   0.320E+01    0.398E+01
DAV:  10    -0.344924648386E+03    0.99379E-01   -0.45294E+00 15280   0.434E+01    0.120E+01
DAV:  11    -0.345129287107E+03   -0.20464E+00   -0.18491E+00 16104   0.955E+00    0.288E+00
DAV:  12    -0.345055234872E+03    0.74052E-01   -0.76222E-01 15888   0.147E+01    0.175E+00
DAV:  13    -0.345053855275E+03    0.13796E-02   -0.17114E-01 15616   0.357E+00    0.987E-01
DAV:  14    -0.345056628317E+03   -0.27730E-02   -0.58815E-02 15832   0.306E+00    0.871E-01
DAV:  15    -0.345055844709E+03    0.78361E-03   -0.14945E-02 16240   0.989E-01    0.468E-01
DAV:  16    -0.345055645313E+03    0.19940E-03   -0.11174E-02 16232   0.146E+00    0.200E-01
DAV:  17    -0.345055789952E+03   -0.14464E-03   -0.27175E-03 15584   0.351E-01    0.148E-01
DAV:  18    -0.345055730874E+03    0.59077E-04   -0.68420E-04 15088   0.193E-01    0.131E-01
DAV:  19    -0.345055713465E+03    0.17409E-04   -0.82046E-04 14536   0.218E-01    0.754E-02
DAV:  20    -0.345055718288E+03   -0.48229E-05   -0.46874E-05  8600   0.107E-01
   1 F= -.34505572E+03 E0= -.34505572E+03  d E =-.168947E-18  mag=     0.0000
```

This is critic2's table, with the atoms in order of atomic number. Volumes are in bohr³, each of 0.14818 Å³. The last column has the valence electrons in each basin, and the columns cp, ncp and mult, which label the sites, aren't used. Nor are Pop and Lap, the sums of the whole density and its Laplacian, which the cusps spoil.

```
* Integrated atomic properties
# Integrable properties 1 to 4
# Id   cp   ncp   Name  Z   mult     Volume            Pop             Lap          electrons
  1    1    1      C    6   --   2.11911459E+01  3.64617720E+00  2.65513309E-02  1.65069351E+00
  2    2    2      C    6   --   3.99377246E+01  4.19537214E+00  3.65757295E-02  2.19727504E+00
  3    3    3      C    6   --   2.12174074E+01  3.65930279E+00  2.65138455E-02  1.65129188E+00
  4    4    4      C    6   --   3.87836380E+01  4.15519954E+00  1.30033079E-01  2.15631554E+00
  5    5    5      N    7   --   1.07121910E+02  8.65598988E+00 -8.33135943E-02  6.66586371E+00
  6    6    6      N    7   --   1.07199570E+02  8.66528920E+00 -2.82721314E-01  6.66760073E+00
  7    7    7      N    7   --   1.04501437E+02  8.66684606E+00  3.85928323E-01  6.67265689E+00
  8    8    8      N    7   --   1.04633737E+02  8.65819295E+00 -9.67553383E-02  6.67768112E+00
  9    9    9      O    8   --   1.01324984E+02  9.32243712E+00 -1.09584342E-01  7.33195268E+00
  10   10   10     O    8   --   9.37031333E+01  9.46462588E+00 -8.26931615E-02  7.46162848E+00
  11   11   11     O    8   --   8.66164699E+01  9.38189683E+00 -1.05724810E-01  7.39856954E+00
  12   12   12     O    8   --   9.36941444E+01  9.33245704E+00 -1.47347617E-02  7.33316820E+00
  13   13   13     O    8   --   8.90837198E+01  9.40937870E+00  3.30660418E-01  7.41003320E+00
  14   14   14     O    8   --   1.03059121E+02  9.33797186E+00 -6.38800543E-02  7.32905033E+00
  15   15   15     O    8   --   1.03166964E+02  9.30854519E+00  1.03997610E-01  7.32923706E+00
  16   16   16     O    8   --   9.76476966E+01  9.46389030E+00  5.79986285E-02  7.46428106E+00
  17   17   17     O    8   --   8.90901022E+01  9.39128186E+00 -2.74251151E-01  7.40966687E+00
  18   18   18     O    8   --   1.01222646E+02  9.36219201E+00 -8.87431231E-02  7.33201457E+00
  19   19   19     O    8   --   8.66572851E+01  9.38915547E+00 -1.67669619E-02  7.39865654E+00
  20   20   20     O    8   --   9.42375215E+01  9.32700868E+00 -1.16724467E-02  7.33171579E+00
  21   21   21     Mn   25  --   6.91646987E+01  2.26278866E+01 -1.32066210E-01  1.34859271E+01
  22   22   22     Mn   25  --   8.07940606E+01  2.28332881E+01 -2.84899171E-01  1.35311060E+01
  23   23   23     Mn   25  --   8.11629308E+01  2.26117988E+01  3.28807071E-02  1.35330798E+01
  24   24   24     Mn   25  --   6.89576158E+01  2.27924341E+01  3.71588821E-01  1.34849664E+01
  25   25   25     Y    39  --   8.58773983E+01  3.53417890E+01  9.66438395E-02  8.77016932E+00
  26   26   26     Y    39  --   8.49155964E+01  3.56333939E+01 -3.83594116E-02  8.77815399E+00
  27   27   27     Y    39  --   8.49369680E+01  3.55041926E+01  1.64359096E-02  8.77753274E+00
  28   28   28     Y    39  --   8.59183601E+01  3.52778123E+01  7.03576114E-02  8.76971344E+00
------------------------------------------------------------------------------------------------
  Sum                            2.32581799E+03  3.95415806E+02 -5.58710023E-12  2.12000001E+02
```

critic2 took 5.1 s, reading the grids included, with 16 threads (AMD EPYC).

The basins hold 212.000 of the cell's 212 valence electrons, and fill 344.65 of its 344.65 Å³. An atom's charge is the valence count that the calculation gives it, less the electrons N in its basin. Its radius is that of a sphere of the basin's volume.

The moments are sums of VASP's spin density in soft-edged spheres round the atoms, as large as can be without overlapping (radii Mn 0.89 Å). They miss the spin between the spheres, so they can lie below VASP's projected moments.

| Site | Atoms | Fractional position | Valence | N | Charge (e) | Volume (Å³) | Radius (Å) | Moment in a sphere (μB) |
| --- | --- | --- | --- | --- | --- | --- | --- | --- |
| Y1 | 1 | 0.440 0.210 0.314 | 11 | 8.770 | +2.230 | 12.73 | 1.45 | 0.00 |
| Y2 | 1 | 0.942 0.908 0.104 | 11 | 8.778 | +2.222 | 12.58 | 1.44 | 0.00 |
| Y3 | 1 | 0.939 0.235 0.819 | 11 | 8.777 | +2.223 | 12.59 | 1.44 | 0.00 |
| Y4 | 1 | 0.440 0.932 0.610 | 11 | 8.770 | +2.230 | 12.73 | 1.45 | 0.00 |
| Mn1 | 1 | 0.876 0.878 0.380 | 15 | 13.486 | +1.514 | 10.25 | 1.35 | +4.02 |
| Mn2 | 1 | 0.395 0.247 0.049 | 15 | 13.531 | +1.469 | 11.97 | 1.42 | -3.97 |
| Mn3 | 1 | 0.491 0.894 0.874 | 15 | 13.533 | +1.467 | 12.03 | 1.42 | +3.97 |
| Mn4 | 1 | 0.990 0.261 0.542 | 15 | 13.485 | +1.515 | 10.22 | 1.35 | -4.03 |
| C1 | 1 | 0.257 0.594 0.223 | 4 | 1.651 | +2.349 | 3.14 | 0.91 | 0.00 |
| C2 | 1 | 0.941 0.571 0.462 | 4 | 2.197 | +1.803 | 5.92 | 1.12 | 0.00 |
| C3 | 1 | 0.622 0.548 0.700 | 4 | 1.651 | +2.349 | 3.14 | 0.91 | 0.00 |
| C4 | 1 | 0.440 0.571 0.962 | 4 | 2.156 | +1.844 | 5.75 | 1.11 | 0.00 |
| N1 | 1 | 0.957 0.407 0.418 | 5 | 6.666 | -1.666 | 15.87 | 1.56 | +0.01 |
| N2 | 1 | 0.924 0.735 0.505 | 5 | 6.668 | -1.668 | 15.89 | 1.56 | -0.01 |
| N3 | 1 | 0.439 0.404 0.942 | 5 | 6.673 | -1.673 | 15.49 | 1.55 | +0.01 |
| N4 | 1 | 0.441 0.738 0.982 | 5 | 6.678 | -1.678 | 15.51 | 1.55 | -0.01 |
| O1 | 1 | 0.353 0.424 0.206 | 6 | 7.332 | -1.332 | 15.01 | 1.53 | -0.02 |
| O2 | 1 | 0.445 0.072 0.462 | 6 | 7.462 | -1.462 | 13.89 | 1.49 | 0.00 |
| O3 | 1 | 0.446 0.075 0.138 | 6 | 7.399 | -1.399 | 12.84 | 1.45 | -0.02 |
| O4 | 1 | 0.362 0.710 0.309 | 6 | 7.333 | -1.333 | 13.88 | 1.49 | +0.03 |
| O5 | 1 | 0.934 0.036 0.280 | 6 | 7.410 | -1.410 | 13.20 | 1.47 | +0.02 |
| O6 | 1 | 0.055 0.643 0.154 | 6 | 7.329 | -1.329 | 15.27 | 1.54 | 0.00 |
| O7 | 1 | 0.824 0.499 0.769 | 6 | 7.329 | -1.329 | 15.29 | 1.54 | 0.00 |
| O8 | 1 | 0.939 0.072 0.962 | 6 | 7.464 | -1.464 | 14.47 | 1.51 | 0.00 |
| O9 | 1 | 0.947 0.105 0.644 | 6 | 7.410 | -1.410 | 13.20 | 1.47 | -0.02 |
| O10 | 1 | 0.529 0.718 0.717 | 6 | 7.332 | -1.332 | 15.00 | 1.53 | +0.02 |
| O11 | 1 | 0.435 0.067 0.786 | 6 | 7.399 | -1.399 | 12.84 | 1.45 | +0.02 |
| O12 | 1 | 0.515 0.432 0.614 | 6 | 7.332 | -1.332 | 13.96 | 1.49 | -0.02 |

For an error bar the charges were found again in r²SCAN+U with lighter settings: 500 eV, a 3×2×1 mesh, a grid of 50×108×192 points and no rVV10.

```
* Integrated atomic properties
# Integrable properties 1 to 4
# Id   cp   ncp   Name  Z   mult     Volume            Pop             Lap          electrons
  1    1    1      C    6   --   2.13159958E+01  3.68647749E+00 -2.15874639E-01  1.65880922E+00
  2    2    2      C    6   --   4.02234208E+01  4.20778395E+00  1.15421818E-01  2.20498645E+00
  3    3    3      C    6   --   2.13197984E+01  3.66894754E+00 -1.20973191E-01  1.65862955E+00
  4    4    4      C    6   --   3.91204741E+01  4.17473856E+00 -1.10520671E-01  2.16929658E+00
  5    5    5      N    7   --   1.07027920E+02  8.68354326E+00 -7.01723593E-01  6.66480801E+00
  6    6    6      N    7   --   1.07006987E+02  8.65956677E+00 -1.62810061E+00  6.66093087E+00
  7    7    7      N    7   --   1.04509794E+02  8.69429605E+00  1.37545325E-01  6.67449452E+00
  8    8    8      N    7   --   1.04407845E+02  8.65785502E+00 -8.21649318E-02  6.66330786E+00
  9    9    9      O    8   --   1.01355863E+02  9.29952512E+00  3.42074336E-01  7.33170949E+00
  10   10   10     O    8   --   9.36337503E+01  9.46085025E+00  7.79403187E-01  7.46296093E+00
  11   11   11     O    8   --   8.65387137E+01  9.37514254E+00  1.93312104E-01  7.39807003E+00
  12   12   12     O    8   --   9.36642631E+01  9.30507953E+00 -6.56699196E-02  7.33097092E+00
  13   13   13     O    8   --   8.89493988E+01  9.43117416E+00  9.07790803E+00  7.40955719E+00
  14   14   14     O    8   --   1.03061179E+02  9.28311508E+00  9.68091190E+00  7.32615347E+00
  15   15   15     O    8   --   1.03161128E+02  9.33628428E+00  4.90531182E-01  7.32683002E+00
  16   16   16     O    8   --   9.78227209E+01  9.51512482E+00 -1.27288894E+00  7.46633301E+00
  17   17   17     O    8   --   8.89392201E+01  9.35558362E+00  1.55289250E-01  7.40897476E+00
  18   18   18     O    8   --   1.01285165E+02  9.27007929E+00 -2.13294108E-01  7.33223621E+00
  19   19   19     O    8   --   8.66047276E+01  9.39703458E+00 -6.68864861E-01  7.39869793E+00
  20   20   20     O    8   --   9.41878413E+01  9.33453555E+00 -8.59939784E-02  7.32920705E+00
  21   21   21     Mn   25  --   6.91886139E+01  2.54980025E+01 -5.49422960E+00  1.34842767E+01
  22   22   22     Mn   25  --   8.05242141E+01  2.25195940E+01 -1.85106156E-01  1.35283662E+01
  23   23   23     Mn   25  --   8.09313676E+01  2.23760570E+01  6.59320034E-01  1.35309087E+01
  24   24   24     Mn   25  --   6.89401662E+01  2.29182307E+01  9.62479168E-01  1.34827963E+01
  25   25   25     Y    39  --   8.59970540E+01  3.54285672E+01 -3.29894019E-01  8.77072962E+00
  26   26   26     Y    39  --   8.50292926E+01  6.36932848E+01 -1.05285654E+01  8.77840898E+00
  27   27   27     Y    39  --   8.50639018E+01  3.62067904E+01 -5.00207840E-01  8.77792692E+00
  28   28   28     Y    39  --   8.60071727E+01  3.72129063E+01 -3.90123928E-01  8.76962142E+00
------------------------------------------------------------------------------------------------
  Sum                            2.32581799E+03  4.28650170E+02  1.23190347E-11  2.11999999E+02
```

critic2 took 5.8 s, reading the grids included, with 16 threads (AMD EPYC).

Then they were found with those settings in the hybrid HSE06, with no U.

```
       N       E                     dE             d eps       ncg     rms          rms(c)
DAV:   1    -0.308546442540E+03   -0.30855E+03   -0.29454E+00  3304   0.131E+01    0.370E+00
DAV:   2    -0.308584682632E+03   -0.38240E-01   -0.25203E-01  4084   0.479E+00    0.273E+00
DAV:   3    -0.308583313341E+03    0.13693E-02   -0.31714E-02  4008   0.177E+00    0.209E+00
DAV:   4    -0.308580979939E+03    0.23334E-02   -0.31903E-03  2204   0.874E-01    0.155E+00
DAV:   5    -0.308579864602E+03    0.11153E-02   -0.41668E-03  2472   0.564E-01    0.113E+00
DAV:   6    -0.308579387404E+03    0.47720E-03   -0.13731E-03  1872   0.515E-01    0.842E-01
DAV:   7    -0.308579225102E+03    0.16230E-03   -0.16827E-03  1916   0.406E-01    0.647E-01
DAV:   8    -0.308579162141E+03    0.62961E-04   -0.74068E-04  1712   0.460E-01    0.492E-01
DAV:   9    -0.308579182315E+03   -0.20174E-04   -0.94274E-04  1692   0.383E-01    0.374E-01
DAV:  10    -0.308579218698E+03   -0.36383E-04   -0.60850E-04  1616   0.422E-01    0.287E-01
DAV:  11    -0.308579306341E+03   -0.87643E-04   -0.98926E-04  1592   0.361E-01    0.224E-01
DAV:  12    -0.308579361107E+03   -0.54767E-04   -0.48103E-04  1516   0.370E-01    0.177E-01
DAV:  13    -0.308579405605E+03   -0.44497E-04   -0.41779E-04  1512   0.327E-01    0.143E-01
DAV:  14    -0.308579445159E+03   -0.39555E-04   -0.36232E-04  1520   0.322E-01
   1 F= -.30857945E+03 E0= -.30857945E+03  d E =-.360639E-12  mag=    -0.0000
```

```
* Integrated atomic properties
# Integrable properties 1 to 4
# Id   cp   ncp   Name  Z   mult     Volume            Pop             Lap          electrons
  1    1    1      C    6   --   2.07367358E+01  3.67101774E+00 -2.09641949E-01  1.64329689E+00
  2    2    2      C    6   --   3.95282061E+01  4.19517627E+00  1.64953702E-01  2.19238282E+00
  3    3    3      C    6   --   2.07431106E+01  3.65365848E+00 -1.07749455E-01  1.64328303E+00
  4    4    4      C    6   --   3.84767057E+01  4.16325421E+00 -1.21177538E-01  2.15765747E+00
  5    5    5      N    7   --   1.07425308E+02  8.68787481E+00 -7.39201108E-01  6.66942949E+00
  6    6    6      N    7   --   1.07413032E+02  8.66445659E+00 -1.75546344E+00  6.66610092E+00
  7    7    7      N    7   --   1.04857240E+02  8.69783673E+00  1.25139862E-01  6.67788860E+00
  8    8    8      N    7   --   1.04771285E+02  8.66239495E+00 -8.07287875E-02  6.66767860E+00
  9    9    9      O    8   --   1.01686797E+02  9.30935656E+00  3.03472696E-01  7.34144990E+00
  10   10   10     O    8   --   9.37786365E+01  9.47256960E+00  6.71556786E-01  7.47503770E+00
  11   11   11     O    8   --   8.67172736E+01  9.39210605E+00  1.50888842E-01  7.41505035E+00
  12   12   12     O    8   --   9.38471699E+01  9.31297813E+00 -6.76861837E-02  7.33868771E+00
  13   13   13     O    8   --   8.91324465E+01  9.44775407E+00  8.63501566E+00  7.42628503E+00
  14   14   14     O    8   --   1.03443064E+02  9.29383783E+00  9.57192887E+00  7.33677205E+00
  15   15   15     O    8   --   1.03541671E+02  9.34706674E+00  5.22007528E-01  7.33751751E+00
  16   16   16     O    8   --   9.80284161E+01  9.52651706E+00 -2.29196321E-01  7.47813222E+00
  17   17   17     O    8   --   8.91247408E+01  9.37227372E+00  1.36001995E-01  7.42577475E+00
  18   18   18     O    8   --   1.01614428E+02  9.27985066E+00 -1.76810541E-01  7.34188338E+00
  19   19   19     O    8   --   8.67856172E+01  9.41400581E+00 -6.41436250E-01  7.41569452E+00
  20   20   20     O    8   --   9.43793818E+01  9.34249497E+00 -9.03905445E-02  7.33698594E+00
  21   21   21     Mn   25  --   6.92886694E+01  2.54983972E+01 -5.22610915E+00  1.34845790E+01
  22   22   22     Mn   25  --   8.04141128E+01  2.25167460E+01 -1.64805047E-01  1.35253394E+01
  23   23   23     Mn   25  --   8.08059897E+01  2.23729318E+01  6.51314622E-01  1.35276119E+01
  24   24   24     Mn   25  --   6.90460762E+01  2.29188219E+01  1.00065140E+00  1.34832993E+01
  25   25   25     Y    39  --   8.55318737E+01  3.54023488E+01 -3.07759085E-01  8.74460716E+00
  26   26   26     Y    39  --   8.45636224E+01  6.36672790E+01 -1.10422309E+01  8.75233807E+00
  27   27   27     Y    39  --   8.45960571E+01  3.61806939E+01 -6.16315581E-01  8.75179416E+00
  28   28   28     Y    39  --   8.55403212E+01  3.71866360E+01 -3.56230085E-01  8.74344105E+00
------------------------------------------------------------------------------------------------
  Sum                            2.32581799E+03  4.28650336E+02  5.55111512E-15  2.11999999E+02
```

The error bar is the root of the sum of the squares of the two changes in each element's mean. It covers the settings and the choice between these two functionals, and not the choice of how to divide space.

| Element | First run (e) | Lighter settings (e) | HSE06 (e) | ± |
| --- | --- | --- | --- | --- |
| Y | +2.226 | +2.226 | +2.252 | 0.026 |
| Mn | +1.491 | +1.493 | +1.495 | 0.003 |
| C | +2.086 | +2.077 | +2.091 | 0.016 |
| N | -1.671 | -1.666 | -1.670 | 0.007 |
| O | -1.378 | -1.377 | -1.389 | 0.012 |

Hirshfeld's rule divides space otherwise. It shares the density at each point among the atoms in proportion to their free, neutral densities, and usually gives smaller charges. Here it was applied to the smooth valence density of the first run.

```
* Integrated atomic properties
# Integrable properties 1 to 4
# Id   cp   ncp   Name  Z   mult     Volume            Pop             Lap          electrons
  1    1    1      C    6   --   6.28759410E+01  5.73099168E+00  3.42816358E+00  3.75013864E+00
  2    2    2      C    6   --   7.14449518E+01  5.82292629E+00  1.07801052E+00  3.83514643E+00
  3    3    3      C    6   --   6.30091228E+01  5.74397508E+00  3.42733714E+00  3.75061084E+00
  4    4    4      C    6   --   7.10797643E+01  5.81568003E+00  1.07127993E+00  3.82734995E+00
  5    5    5      N    7   --   6.12551201E+01  7.23947971E+00 -1.81516957E+00  5.24734847E+00
  6    6    6      N    7   --   6.12789580E+01  7.24704972E+00 -1.81678161E+00  5.24736479E+00
  7    7    7      N    7   --   5.95589213E+01  7.23393856E+00 -1.78027514E+00  5.23817751E+00
  8    8    8      N    7   --   5.95551958E+01  7.22068111E+00 -1.78147223E+00  5.23862086E+00
  9    9    9      O    8   --   5.86590656E+01  8.20988018E+00 -2.53138128E+00  6.21618010E+00
  10   10   10     O    8   --   5.29872873E+01  8.35486652E+00 -2.84616812E+00  6.35436322E+00
  11   11   11     O    8   --   4.97791485E+01  8.37380537E+00 -2.75528439E+00  6.39133316E+00
  12   12   12     O    8   --   5.62961225E+01  8.20310550E+00 -2.53999485E+00  6.20091057E+00
  13   13   13     O    8   --   5.08839865E+01  8.39019366E+00 -2.77507848E+00  6.39179895E+00
  14   14   14     O    8   --   6.19942620E+01  8.25894260E+00 -2.40497639E+00  6.24550155E+00
  15   15   15     O    8   --   6.20054739E+01  8.23005642E+00 -2.40423307E+00  6.24621790E+00
  16   16   16     O    8   --   5.34765611E+01  8.34155103E+00 -2.82852544E+00  6.34469016E+00
  17   17   17     O    8   --   5.08707172E+01  8.37258570E+00 -2.77366494E+00  6.39189834E+00
  18   18   18     O    8   --   5.85771090E+01  8.25023334E+00 -2.53561626E+00  6.21689009E+00
  19   19   19     O    8   --   4.98044667E+01  8.38068929E+00 -2.75655267E+00  6.39107120E+00
  20   20   20     O    8   --   5.66856189E+01  8.20000461E+00 -2.52851354E+00  6.20168738E+00
  21   21   21     Mn   25  --   1.17605398E+02  2.37744737E+01  2.72186951E+00  1.46228252E+01
  22   22   22     Mn   25  --   1.29252571E+02  2.39111972E+01  2.38926749E+00  1.45991069E+01
  23   23   23     Mn   25  --   1.29506524E+02  2.36863063E+01  2.38180339E+00  1.45976775E+01
  24   24   24     Mn   25  --   1.17381656E+02  2.39412241E+01  2.72610100E+00  1.46240762E+01
  25   25   25     Y    39  --   1.66186481E+02  3.70221326E+01  4.89847223E+00  1.04525867E+01
  26   26   26     Y    39  --   1.63654945E+02  3.73156509E+01  4.92564974E+00  1.04626791E+01
  27   27   27     Y    39  --   1.63800050E+02  3.71863854E+01  4.92773727E+00  1.04619762E+01
  28   28   28     Y    39  --   1.66352570E+02  3.69577996E+01  4.89799619E+00  1.04517736E+01
------------------------------------------------------------------------------------------------
  Sum                            2.32581799E+03  3.95415806E+02 -3.83266752E-11  2.12000001E+02
```

critic2 took 14.2 s, reading the grids included, with 16 threads (AMD EPYC).

| Element | Valence | Mean N | Hirshfeld charge (e) | Bader charge (e) |
| --- | --- | --- | --- | --- |
| Y | 11 | 10.457 | +0.543 | +2.226 |
| Mn | 15 | 14.611 | +0.389 | +1.491 |
| C | 4 | 3.791 | +0.209 | +2.086 |
| N | 5 | 5.243 | -0.243 | -1.671 |
| O | 6 | 6.299 | -0.299 | -1.378 |

The nominal charges are oxidation states that were assumed with the composition, and not calculated, so they need not be this structure's. Against them the mean Bader charges are Y +2.23 for +3 (74%), Mn +1.49 for +2 (75%), C +2.09 for +4 (52%), N -1.67 for -3 (56%) and O -1.38 for -2 (69%).

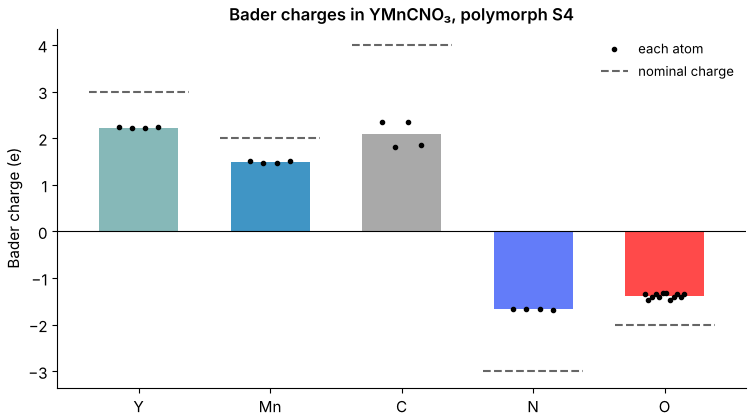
The Bader charge of each atom (dots) and each element's mean (bars), with the assumed nominal charges (dashed).

Neighbours are pairs with no third atom in the sphere that they span, and within 1.2 times either atom's nearest distance, with each distance scaled by the two covalent radii. A contact with under a fifth of the density of the densest one between the same elements is left out, as is one whose line dips twice. Along each pair's straight line the density of all electrons was interpolated, and its least value found. That lies close to the bond critical point of an unbent bond. It is low where closed shells touch, and higher where electrons are shared. Its place divides the distance into two radii.

| Pair | Distance (Å) | In the cell | Least density (e/Å³) | First radius (Å) | Second radius (Å) |
| --- | --- | --- | --- | --- | --- |
| C4–N3 | 1.220 | 1 | 2.916 | 0.43 | 0.79 |
| C4–N4 | 1.221 | 1 | 2.913 | 0.43 | 0.79 |
| C2–N1 | 1.226 | 1 | 2.877 | 0.43 | 0.80 |
| C2–N2 | 1.226 | 1 | 2.876 | 0.43 | 0.80 |
| C1–O6 | 1.278 | 1 | 2.464 | 0.42 | 0.86 |
| C3–O7 | 1.278 | 1 | 2.461 | 0.42 | 0.86 |
| C3–O12 | 1.285 | 1 | 2.441 | 0.42 | 0.86 |
| C1–O4 | 1.287 | 1 | 2.428 | 0.42 | 0.86 |
| C1–O1 | 1.296 | 1 | 2.378 | 0.43 | 0.87 |
| C3–O10 | 1.298 | 1 | 2.369 | 0.43 | 0.87 |
| Mn3–N4 | 2.063 | 1 | 0.535 | 1.01 | 1.05 |
| Mn2–N3 | 2.064 | 1 | 0.534 | 1.01 | 1.05 |
| Mn1–N2 | 2.187 | 1 | 0.413 | 1.07 | 1.12 |
| Mn4–N1 | 2.188 | 1 | 0.412 | 1.07 | 1.12 |
| Y2–O3 | 2.158 | 1 | 0.557 | 1.12 | 1.04 |
| Y3–O11 | 2.159 | 1 | 0.555 | 1.12 | 1.04 |
| Y2–O3 | 2.186 | 1 | 0.519 | 1.14 | 1.05 |
| Y3–O11 | 2.188 | 1 | 0.518 | 1.14 | 1.05 |
| Y1–O5 | 2.190 | 1 | 0.517 | 1.14 | 1.05 |
| Y4–O9 | 2.191 | 1 | 0.517 | 1.14 | 1.05 |
| Y4–O9 | 2.202 | 1 | 0.505 | 1.15 | 1.06 |
| Y1–O5 | 2.206 | 1 | 0.501 | 1.15 | 1.06 |
| Y3–O9 | 2.267 | 1 | 0.431 | 1.18 | 1.09 |
| Y2–O5 | 2.270 | 1 | 0.429 | 1.18 | 1.09 |
| Y1–O3 | 2.276 | 1 | 0.423 | 1.18 | 1.09 |
| Y4–O11 | 2.279 | 1 | 0.420 | 1.19 | 1.09 |
| Y3–O7 | 2.296 | 1 | 0.374 | 1.19 | 1.10 |
| Y2–O6 | 2.299 | 1 | 0.372 | 1.20 | 1.10 |
| Y4–O10 | 2.419 | 1 | 0.277 | 1.26 | 1.16 |
| Y1–O1 | 2.425 | 1 | 0.273 | 1.26 | 1.16 |
| Y1–O2 | 2.432 | 1 | 0.300 | 1.24 | 1.19 |
| Y4–O2 | 2.439 | 1 | 0.295 | 1.24 | 1.20 |
| Y2–O8 | 2.494 | 1 | 0.260 | 1.27 | 1.22 |
| Y3–O8 | 2.497 | 1 | 0.258 | 1.27 | 1.22 |
| Mn3–O11 | 1.972 | 1 | 0.624 | 0.99 | 0.99 |
| Mn2–O3 | 1.973 | 1 | 0.622 | 0.99 | 0.99 |
| Mn1–O5 | 2.002 | 1 | 0.578 | 1.00 | 1.00 |
| Mn4–O9 | 2.002 | 1 | 0.579 | 1.00 | 1.00 |
| Mn3–O10 | 2.168 | 1 | 0.382 | 1.06 | 1.11 |
| Mn2–O1 | 2.176 | 1 | 0.374 | 1.07 | 1.11 |
| Mn3–O8 | 2.188 | 1 | 0.384 | 1.07 | 1.12 |
| Mn2–O8 | 2.192 | 1 | 0.381 | 1.07 | 1.12 |
| Mn4–O12 | 2.240 | 1 | 0.328 | 1.10 | 1.14 |
| Mn1–O2 | 2.245 | 1 | 0.343 | 1.10 | 1.14 |
| Mn1–O4 | 2.253 | 1 | 0.319 | 1.10 | 1.15 |
| Mn1–O4 | 2.264 | 1 | 0.287 | 1.11 | 1.15 |
| Mn4–O2 | 2.277 | 1 | 0.320 | 1.12 | 1.16 |
| Mn4–O12 | 2.312 | 1 | 0.257 | 1.13 | 1.18 |
| Y3–N3 | 2.494 | 1 | 0.274 | 1.27 | 1.22 |
| Y2–N4 | 2.495 | 1 | 0.273 | 1.27 | 1.22 |
| Y1–N1 | 2.504 | 1 | 0.265 | 1.28 | 1.23 |
| Y4–N2 | 2.507 | 1 | 0.263 | 1.28 | 1.23 |
| Y1–N1 | 2.512 | 1 | 0.263 | 1.28 | 1.23 |
| Y4–N2 | 2.513 | 1 | 0.262 | 1.28 | 1.23 |
| Y2–N4 | 2.570 | 1 | 0.229 | 1.31 | 1.26 |
| Y3–N3 | 2.572 | 1 | 0.228 | 1.31 | 1.26 |
| Mn2–Mn3 | 3.068 | 1 | 0.100 | 1.53 | 1.53 |
| Mn1–Mn4 | 3.134 | 1 | 0.091 | 1.57 | 1.57 |

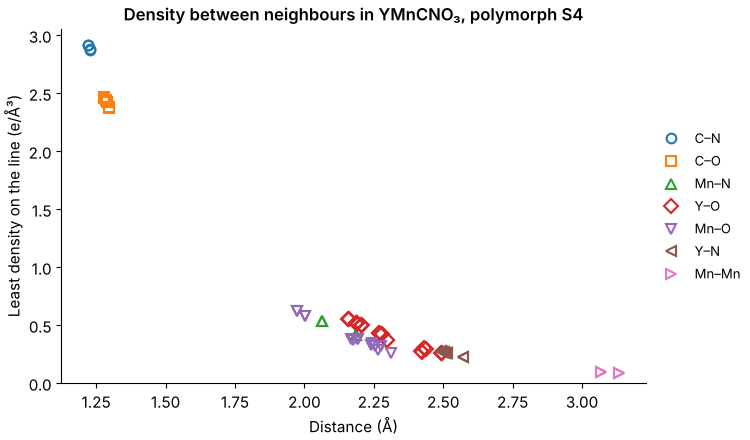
The least electron density on the straight line between each pair of neighbours, against their distance.

This is the density in e/Å³ along the densest contact of each pair of elements, against the share of the way from the first atom to the second.

| Share | C–N, 1.22 Å | C–O, 1.28 Å | Mn–N, 2.06 Å | Y–O, 2.16 Å | Mn–O, 1.97 Å | Y–N, 2.49 Å | Mn–Mn, 3.07 Å |
| --- | --- | --- | --- | --- | --- | --- | --- |
| 0.15 | 17 | 14.2 | 21.4 | 32 | 22.5 | 15.8 | 9.81 |
| 0.20 | 6.33 | 5.14 | 13.4 | 8.39 | 14.8 | 5.36 | 3.38 |
| 0.25 | 3.62 | 2.97 | 6.84 | 4.39 | 8.01 | 3.26 | 1.16 |
| 0.30 | 3 | 2.51 | 3.26 | 2.88 | 3.96 | 1.93 | 0.453 |
| 0.35 | 2.92 | 2.47 | 1.58 | 1.81 | 1.96 | 1.06 | 0.221 |
| 0.40 | 2.97 | 2.56 | 0.863 | 1.11 | 1.06 | 0.576 | 0.139 |
| 0.45 | 3.05 | 2.71 | 0.589 | 0.725 | 0.706 | 0.35 | 0.108 |
| 0.50 | 3.15 | 2.94 | 0.537 | 0.57 | 0.624 | 0.276 | 0.1 |
| 0.55 | 3.28 | 3.25 | 0.615 | 0.581 | 0.713 | 0.299 | 0.108 |
| 0.60 | 3.44 | 3.67 | 0.806 | 0.738 | 0.957 | 0.401 | 0.14 |
| 0.65 | 3.62 | 4.23 | 1.13 | 1.07 | 1.4 | 0.598 | 0.221 |
| 0.70 | 3.87 | 4.92 | 1.6 | 1.67 | 2.09 | 0.946 | 0.453 |
| 0.75 | 4.37 | 5.75 | 2.26 | 2.63 | 3.15 | 1.51 | 1.16 |
| 0.80 | 6.34 | 7.14 | 3.09 | 4.12 | 4.66 | 2.34 | 3.38 |
| 0.85 | 15.7 | 13.2 | 4.19 | 6.09 | 6.55 | 3.41 | 9.81 |

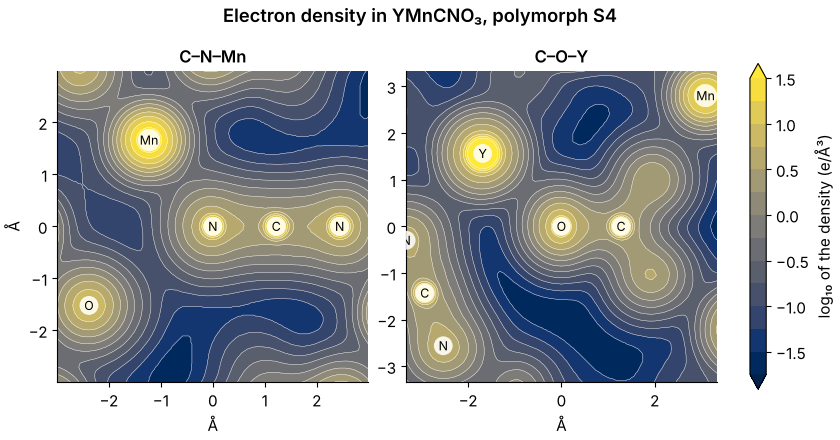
The density of all electrons in planes through C–N–Mn and C–O–Y, with contours a quarter of a decade apart. Atoms within 0.35 Å of a plane are labelled.

The electron localisation function, ELF, is near 1 where electrons pair, 0.5 in a uniform gas, and near 0 between closed shells. It was found from the smooth valence orbitals, as the mean of the two spins', on a grid of 24×48×80 points, so it is only qualitative near a nucleus, and means nothing inside the cores. These are its values along the same lines.

| Share | C–N | C–O | Mn–N | Y–O | Mn–O | Y–N | Mn–Mn |
| --- | --- | --- | --- | --- | --- | --- | --- |
| 0.25 | 0.51 | 0.49 | 0.70 | 0.69 | 0.71 | 0.71 | 0.40 |
| 0.30 | 0.71 | 0.69 | 0.58 | 0.65 | 0.61 | 0.69 | 0.18 |
| 0.35 | 0.82 | 0.81 | 0.35 | 0.56 | 0.41 | 0.61 | 0.12 |
| 0.40 | 0.86 | 0.86 | 0.16 | 0.41 | 0.20 | 0.40 | 0.10 |
| 0.45 | 0.87 | 0.88 | 0.12 | 0.26 | 0.12 | 0.17 | 0.10 |
| 0.50 | 0.87 | 0.88 | 0.24 | 0.19 | 0.19 | 0.11 | 0.11 |
| 0.55 | 0.85 | 0.85 | 0.49 | 0.27 | 0.40 | 0.23 | 0.11 |
| 0.60 | 0.81 | 0.82 | 0.72 | 0.50 | 0.64 | 0.56 | 0.10 |
| 0.65 | 0.73 | 0.76 | 0.84 | 0.73 | 0.79 | 0.79 | 0.12 |
| 0.70 | 0.60 | 0.66 | 0.87 | 0.82 | 0.83 | 0.86 | 0.18 |
| 0.75 | 0.43 | 0.54 | 0.85 | 0.83 | 0.81 | 0.87 | 0.40 |

| Pair | Mean ELF where the density is least |
| --- | --- |
| C–N | 0.82 |
| C–O | 0.78 |
| Mn–N | 0.20 |
| Y–O | 0.15 |
| Mn–O | 0.16 |
| Y–N | 0.11 |
| Mn–Mn | 0.10 |

Its maxima above 0.6 that lie over 0.45 Å from every nucleus mark bonding pairs, lone pairs, or the closed outer shell of an anion or a cation. One this close to a heavy atom can lie inside its core. In a void with almost no density the function is unreliable. Those over 0.5 Å beyond the nearest atom's covalent radius aren't listed. This is the highest beside each site.

| Nearest site | ELF | Fractional position | Distance (Å) | Next nearest | Its distance (Å) |
| --- | --- | --- | --- | --- | --- |
| O6 | 0.90 | 0.042 0.583 0.112 | 0.62 | C1 | 1.62 |
| O7 | 0.90 | 0.875 0.562 0.800 | 0.57 | C3 | 1.56 |
| O4 | 0.90 | 0.458 0.667 0.338 | 0.65 | C1 | 1.62 |
| O12 | 0.90 | 0.417 0.479 0.588 | 0.66 | C3 | 1.60 |
| O10 | 0.90 | 0.458 0.729 0.675 | 0.63 | C3 | 1.60 |
| O1 | 0.90 | 0.458 0.396 0.238 | 0.63 | C1 | 1.72 |
| N1 | 0.89 | 0.042 0.354 0.375 | 0.69 | C2 | 1.79 |
| N2 | 0.89 | 0.875 0.792 0.550 | 0.67 | C2 | 1.79 |
| N4 | 0.88 | 0.333 0.792 0.012 | 0.64 | C4 | 1.68 |
| N3 | 0.88 | 0.542 0.333 0.912 | 0.69 | C4 | 1.79 |
| C3 | 0.88 | 0.583 0.625 0.712 | 0.58 | O10 | 0.72 |
| C1 | 0.88 | 0.292 0.646 0.262 | 0.57 | O4 | 0.72 |
| C4 | 0.87 | 0.417 0.646 0.962 | 0.57 | N4 | 0.68 |
| C2 | 0.87 | 0.917 0.646 0.488 | 0.59 | N2 | 0.65 |
| O8 | 0.85 | 0.958 0.104 0.925 | 0.61 | Y3 | 1.90 |
| O11 | 0.85 | 0.417 0.042 0.738 | 0.62 | Y4 | 1.68 |
| O9 | 0.85 | 0.958 0.146 0.688 | 0.58 | Y3 | 1.70 |
| O3 | 0.85 | 0.458 0.104 0.188 | 0.63 | Y1 | 1.65 |
| O2 | 0.85 | 0.458 0.042 0.500 | 0.60 | Y4 | 1.84 |
| O5 | 0.85 | 0.917 0.979 0.238 | 0.61 | Y2 | 1.70 |
| Y2 | 0.77 | 0.917 0.979 0.100 | 0.57 | O3 | 1.88 |
| Y3 | 0.77 | 0.958 0.167 0.825 | 0.54 | O11 | 1.91 |
| Y4 | 0.77 | 0.458 0.000 0.612 | 0.50 | O9 | 1.91 |
| Y1 | 0.77 | 0.458 0.125 0.300 | 0.62 | O5 | 1.85 |
| Mn1 | 0.72 | 0.958 0.833 0.362 | 0.47 | O4 | 1.79 |
| Mn4 | 0.72 | 0.875 0.229 0.538 | 0.47 | O9 | 1.89 |
| Mn3 | 0.72 | 0.583 0.875 0.850 | 0.47 | O10 | 1.85 |
| Mn2 | 0.72 | 0.458 0.292 0.075 | 0.47 | O1 | 1.82 |

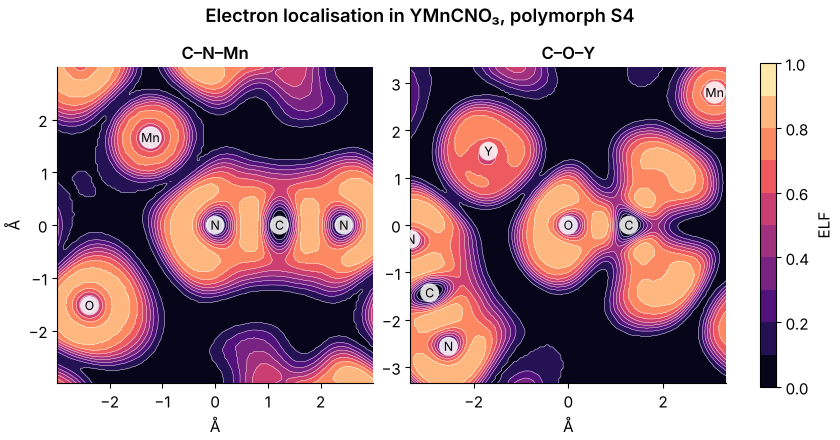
The electron localisation function of the valence electrons in planes through C–N–Mn and C–O–Y. Atoms within 0.35 Å of a plane are labelled, and values inside their cores mean nothing. Any specks or ragged edges where the density is low are numerical noise.

VASP averages an electron's electrostatic energy in the smooth density over a small sphere round each nucleus. Between atoms of one element, a lower energy tends to bind the core electrons more tightly. It isn't a core level, which also feels exchange and correlation, and the true shape of the atom's own shells inside its sphere. So calculated core levels can split by more or less. These are VASP's values in eV, with the atoms in order of atomic number.

```
 average (electrostatic) potential at core
       1-120.8216       2-119.3846       3-120.7931       4-119.6223       5-121.9290
       6-121.9292       7-122.1862       8-122.1897       9-120.4614      10-118.5938
      11-119.0243      12-120.2544      13-118.8849      14-120.2186      15-120.1976
      16-118.9565      17-118.8846      18-120.4511      19-119.0202      20-120.2057
      21 -93.5816      22 -93.9373      23 -93.9548      24 -93.5559      25 -39.0927
      26 -39.0341      27 -39.0314      28 -39.0927
```

| Site | Energy at the core (eV) | Below the element's mean (eV) | Madelung potential of the Bader charges (V) | Of the nominal charges (V) |
| --- | --- | --- | --- | --- |
| Y1 | -39.093 | +0.03 | -22.42 | -32.38 |
| Y2 | -39.034 | -0.03 | -22.31 | -31.85 |
| Y3 | -39.031 | -0.03 | -22.32 | -31.89 |
| Y4 | -39.093 | +0.03 | -22.43 | -32.39 |
| Mn1 | -93.582 | -0.18 | -17.26 | -24.09 |
| Mn2 | -93.937 | +0.18 | -17.39 | -25.34 |
| Mn3 | -93.955 | +0.20 | -17.34 | -25.26 |
| Mn4 | -93.556 | -0.20 | -17.33 | -24.22 |
| C1 | -120.822 | +0.67 | -34.68 | -53.78 |
| C2 | -119.385 | -0.77 | -29.20 | -56.75 |
| C3 | -120.793 | +0.64 | -34.71 | -53.84 |
| C4 | -119.622 | -0.53 | -29.79 | -57.32 |
| N1 | -121.929 | -0.13 | +23.12 | +44.83 |
| N2 | -121.929 | -0.13 | +23.13 | +44.83 |
| N3 | -122.186 | +0.13 | +23.49 | +44.96 |
| N4 | -122.190 | +0.13 | +23.53 | +44.99 |
| O1 | -120.461 | +0.87 | +19.57 | +32.15 |
| O2 | -118.594 | -1.00 | +15.02 | +18.19 |
| O3 | -119.024 | -0.57 | +15.82 | +20.21 |
| O4 | -120.254 | +0.66 | +19.91 | +33.16 |
| O5 | -118.885 | -0.71 | +16.10 | +20.51 |
| O6 | -120.219 | +0.62 | +20.14 | +34.01 |
| O7 | -120.198 | +0.60 | +20.11 | +33.97 |
| O8 | -118.957 | -0.64 | +14.83 | +18.04 |
| O9 | -118.885 | -0.71 | +16.09 | +20.49 |
| O10 | -120.451 | +0.86 | +19.55 | +32.13 |
| O11 | -119.020 | -0.58 | +15.81 | +20.17 |
| O12 | -120.206 | +0.61 | +19.81 | +33.04 |

The Madelung potentials are Ewald sums over point charges at the other nuclei. A higher one binds electrons more tightly, but it leaves out the atom's own charge and the shapes of its neighbours, so it need not follow small shifts. Their energy, E = ½ Σ qV, is -18.23 eV per atom with the Bader charges and -47.16 with the nominal ones.

## Powder patterns and thermal motion of polymorph S4

DFT here is VASP in r²SCAN+rVV10.

The phonons here are calculated in the learned interatomic potential that was used for the structure search.

A powder pattern is how a laboratory would recognise the phase. The lines' places follow from the cell by Bragg's law, λ = 2d sin θ, and their strengths from the structure factor F = Σ f·exp(−2π² g·U·g)·exp(2πi g·r), summed over the atoms. Here g is the reciprocal vector of length 1/d, r an atom's place, U its tensor of mean square displacements, and f its scattering strength. For X-rays f starts at the atomic number and falls with sin θ/λ, and for neutrons it's a fixed length, which doesn't grow with the atomic number. Both come from standard tables for neutral, natural atoms. The wavelength is set to λ = 1.5406 Å (copper Kα₁) throughout.

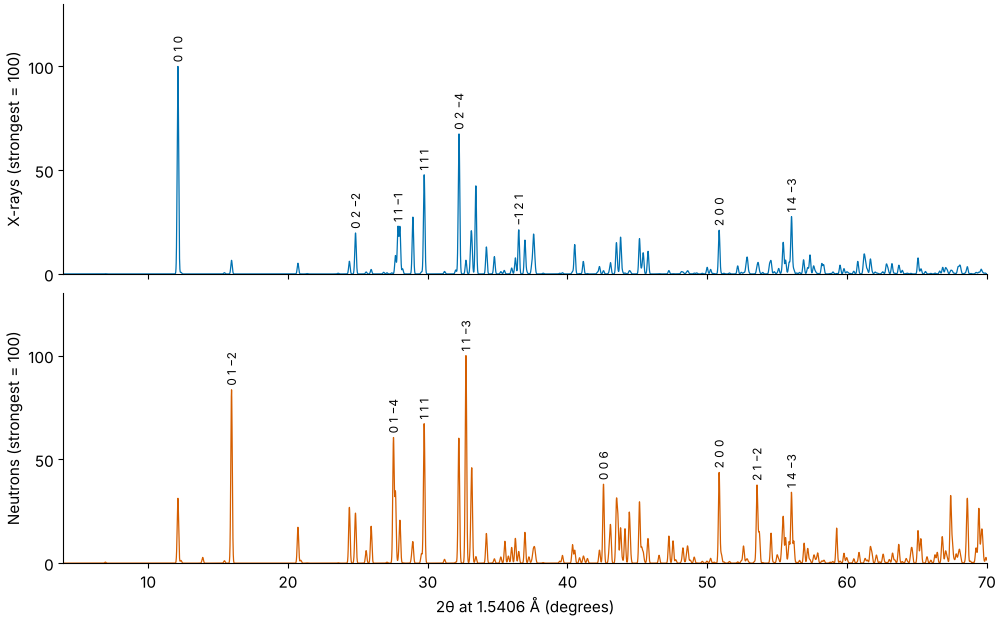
The calculated powder pattern of S4, for X-rays (top) and neutrons (bottom). Lines are given a full width of 0.12°, and some strong peaks are labelled, in the conventional cell of S4, by the reflection that adds the most at their top.

### Polymorph S4

DFT's static cell, in P1, has a = 3.590, b = 7.542 and c = 13.169 Å, with α = 104.8°, β = 91.2° and γ = 91.0°. No thermal expansion could be calculated for it, so that cell is used, and a warm sample's lines would shift.

Its harmonic phonons in the learned potential aren't all real as interpolated, so no thermal factors are applied, and the lines at high angles are too strong.

#### The strongest X-ray line, worked through

For 0 1 0, d = 7.2915 Å, so 2θ = 12.13° and sin θ/λ = 0.0686 per Å. Each element's sum is over its atoms in the calculated cell of 28, and holds their phases.

| Element | f (electrons) | Sum, real part | Imaginary part |
| --- | --- | --- | --- |
| C | 5.54 | −3.590 | −1.715 |
| N | 6.59 | −1.824 | −0.874 |
| O | 7.63 | 1.490 | 0.725 |
| Mn | 23.73 | 1.461 | 0.686 |
| Y | 36.99 | 2.096 | 1.003 |

Adding f times each sum gives |F| = 101.5 electrons. The line's strength is |F|² times the number of equivalent reflections, 2, times the Lorentz and polarisation factor (1 + cos²2θ)/(sin²θ·cos θ) = 176.2. Neutrons have the same form without the factor 1 + cos²2θ.

#### Lines

From 2θ = 3.1° to 70°, 202 distinct reflections reach 1% of the strongest for X-rays or for neutrons. These are the 150 strongest. Reflections that overlap are listed apart.

| h k l | d (Å) | 2θ (°) | Equivalents | X-ray F (electrons) | X-ray strength (strongest = 100) | Neutron F (fm) | Neutron strength (strongest = 100) |
| --- | --- | --- | --- | --- | --- | --- | --- |
| 0 1 0 | 7.2915 | 12.13 | 2 | 101.5 | 100.0 | 23.8 | 31.3 |
| 0 0 2 | 6.3652 | 13.90 | 2 | 2.3 | 0.0 | 8.1 | 2.8 |
| 0 1 −2 | 5.5470 | 15.96 | 2 | 34.4 | 6.6 | 51.0 | 83.5 |
| 0 1 2 | 4.2842 | 20.72 | 2 | 39.9 | 5.2 | 29.9 | 17.3 |
| 0 2 0 | 3.6458 | 24.40 | 2 | 51.4 | 6.1 | 43.7 | 26.9 |
| 1 0 0 | 3.5884 | 24.79 | 2 | 18.0 | 0.7 | 16.9 | 3.9 |
| 0 2 −2 | 3.5821 | 24.84 | 2 | 93.0 | 19.2 | 39.6 | 21.3 |
| 1 0 −1 | 3.4777 | 25.59 | 2 | 21.4 | 1.0 | 21.7 | 6.1 |
| 1 0 1 | 3.4304 | 25.95 | 2 | 32.7 | 2.2 | 37.7 | 17.8 |
| 0 1 −4 | 3.2350 | 27.55 | 2 | 4.2 | 0.0 | 73.3 | 59.9 |
| 1 −1 1 | 3.2186 | 27.69 | 2 | 70.7 | 8.8 | 55.1 | 33.5 |
| 1 1 −1 | 3.1983 | 27.87 | 2 | 110.8 | 21.4 | 2.6 | 0.1 |
| 1 1 0 | 3.1906 | 27.94 | 2 | 24.6 | 1.0 | 15.4 | 2.6 |
| 0 0 4 | 3.1826 | 28.01 | 2 | 112.8 | 22.0 | 42.7 | 19.7 |
| 1 0 −2 | 3.1616 | 28.20 | 2 | 37.9 | 2.4 | 3.7 | 0.1 |
| 1 0 2 | 3.0914 | 28.86 | 2 | 7.0 | 0.1 | 16.3 | 2.7 |
| −1 1 1 | 3.0828 | 28.94 | 2 | 130.4 | 27.3 | 30.7 | 9.6 |
| 1 1 −2 | 3.0202 | 29.55 | 2 | 24.8 | 0.9 | 21.6 | 4.5 |
| 1 −1 2 | 3.0057 | 29.70 | 2 | 17.5 | 0.5 | 19.7 | 3.7 |
| 1 1 1 | 3.0009 | 29.75 | 2 | 177.0 | 47.5 | 82.0 | 64.8 |
| 1 0 −3 | 2.7762 | 32.22 | 2 | 137.4 | 24.1 | 73.9 | 45.3 |
| 0 2 −4 | 2.7735 | 32.25 | 2 | 190.5 | 46.3 | 45.7 | 17.3 |
| 1 1 −3 | 2.7335 | 32.74 | 2 | 73.2 | 6.6 | 111.4 | 100.0 |
| 1 0 3 | 2.7053 | 33.09 | 2 | 103.9 | 13.0 | 37.8 | 11.3 |
| 1 −1 3 | 2.6998 | 33.16 | 2 | 105.1 | 13.3 | 72.2 | 41.0 |
| 0 1 4 | 2.6772 | 33.44 | 2 | 189.7 | 42.4 | 20.2 | 3.2 |
| 1 −2 1 | 2.6198 | 34.20 | 2 | 107.6 | 13.0 | 41.6 | 12.8 |
| 1 2 −1 | 2.5781 | 34.77 | 2 | 87.7 | 8.3 | 17.0 | 2.1 |
| 1 2 −2 | 2.5252 | 35.52 | 2 | 2.3 | 0.0 | 38.9 | 10.5 |
| 0 3 −1 | 2.5081 | 35.77 | 2 | 5.5 | 0.0 | 22.3 | 3.4 |
| 0 3 −2 | 2.4923 | 36.01 | 2 | 53.3 | 2.9 | 33.5 | 7.6 |
| −1 1 3 | 2.4747 | 36.27 | 2 | 88.5 | 7.7 | 42.1 | 11.8 |
| −1 2 1 | 2.4590 | 36.51 | 2 | 147.9 | 21.3 | 29.2 | 5.6 |
| 0 3 0 | 2.4305 | 36.95 | 2 | 130.9 | 16.2 | 48.0 | 14.8 |
| 1 0 −4 | 2.4127 | 37.24 | 2 | 12.3 | 0.1 | 21.8 | 3.0 |
| 1 1 3 | 2.3994 | 37.45 | 2 | 68.9 | 4.4 | 12.6 | 1.0 |
| 0 2 −5 | 2.3936 | 37.55 | 2 | 27.6 | 0.7 | 28.9 | 5.2 |
| 1 2 1 | 2.3923 | 37.57 | 2 | 131.9 | 15.9 | 4.4 | 0.1 |
| 1 −2 3 | 2.3879 | 37.64 | 2 | 50.0 | 2.3 | 24.0 | 3.6 |
| 1 2 −3 | 2.3868 | 37.66 | 2 | 59.0 | 3.2 | 7.9 | 0.4 |
| 1 −1 4 | 2.3834 | 37.71 | 2 | 2.8 | 0.0 | 18.8 | 2.2 |
| −1 2 2 | 2.2719 | 39.64 | 2 | 27.4 | 0.6 | 25.6 | 3.7 |
| 0 1 5 | 2.2330 | 40.36 | 2 | 37.5 | 1.1 | 40.1 | 8.8 |
| 0 3 −4 | 2.2246 | 40.52 | 2 | 135.3 | 14.2 | 33.7 | 6.2 |
| 1 2 2 | 2.2066 | 40.86 | 2 | 16.1 | 0.2 | 22.0 | 2.6 |
| 0 1 −6 | 2.1928 | 41.13 | 2 | 89.8 | 6.0 | 24.2 | 3.1 |
| −1 1 4 | 2.1779 | 41.43 | 2 | 16.1 | 0.2 | 20.7 | 2.2 |
| 1 1 −5 | 2.1355 | 42.29 | 2 | 71.1 | 3.6 | 35.3 | 6.3 |
| 0 0 6 | 2.1217 | 42.58 | 2 | 47.9 | 1.6 | 87.2 | 38.0 |
| 1 0 −5 | 2.1027 | 42.98 | 2 | 31.3 | 0.7 | 33.2 | 5.4 |
| 0 3 2 | 2.0992 | 43.06 | 2 | 43.3 | 1.3 | 32.9 | 5.3 |
| 1 −1 5 | 2.0978 | 43.08 | 2 | 79.2 | 4.2 | 51.5 | 13.0 |
| 0 2 −6 | 2.0787 | 43.50 | 2 | 150.6 | 15.0 | 76.7 | 28.3 |
| 1 −3 1 | 2.0740 | 43.61 | 2 | 40.8 | 1.1 | 65.1 | 20.3 |
| −1 2 3 | 2.0653 | 43.80 | 2 | 164.9 | 17.7 | 59.7 | 16.9 |
| 1 0 5 | 2.0513 | 44.11 | 2 | 26.9 | 0.5 | 59.4 | 16.6 |
| 1 3 −1 | 2.0380 | 44.42 | 2 | 43.4 | 1.2 | 68.7 | 21.9 |
| 1 −3 0 | 2.0343 | 44.50 | 2 | 37.0 | 0.9 | 31.5 | 4.6 |
| 1 2 3 | 2.0065 | 45.15 | 2 | 167.4 | 17.0 | 80.9 | 29.5 |
| 1 2 −5 | 2.0000 | 45.30 | 2 | 59.7 | 2.1 | 39.9 | 7.1 |
| 1 −3 3 | 1.9953 | 45.42 | 2 | 129.4 | 10.0 | 33.1 | 4.9 |
| 1 −2 5 | 1.9826 | 45.73 | 2 | 52.0 | 1.6 | 30.9 | 4.2 |
| 1 3 −3 | 1.9808 | 45.77 | 2 | 128.6 | 9.7 | 44.1 | 8.6 |
| −1 3 1 | 1.9493 | 46.55 | 2 | 14.2 | 0.1 | 29.8 | 3.8 |
| −1 1 5 | 1.9220 | 47.25 | 2 | 54.4 | 1.6 | 55.9 | 13.0 |
| 0 1 6 | 1.9107 | 47.55 | 2 | 12.9 | 0.1 | 51.0 | 10.7 |
| 0 4 −2 | 1.8842 | 48.26 | 2 | 40.6 | 0.9 | 42.5 | 7.2 |
| 0 2 5 | 1.8750 | 48.51 | 2 | 31.9 | 0.5 | 24.6 | 2.4 |
| 0 4 −1 | 1.8727 | 48.58 | 2 | 35.6 | 0.7 | 34.6 | 4.8 |
| 1 1 5 | 1.8708 | 48.63 | 2 | 43.8 | 1.0 | 31.4 | 3.9 |
| 0 4 −3 | 1.8553 | 49.06 | 2 | 22.6 | 0.3 | 24.6 | 2.4 |
| 0 4 0 | 1.8229 | 49.99 | 2 | 81.1 | 3.2 | 10.1 | 0.4 |
| 1 2 4 | 1.8146 | 50.24 | 2 | 67.6 | 2.2 | 24.8 | 2.3 |
| 2 0 0 | 1.7942 | 50.85 | 2 | 213.0 | 21.0 | 108.8 | 43.6 |
| 1 −2 6 | 1.7890 | 51.01 | 2 | 7.2 | 0.0 | 33.9 | 4.2 |
| 2 −1 0 | 1.7516 | 52.18 | 2 | 94.3 | 3.9 | 13.4 | 0.6 |
| 2 0 −2 | 1.7389 | 52.59 | 2 | 25.4 | 0.3 | 47.2 | 7.8 |
| 2 1 0 | 1.7330 | 52.78 | 2 | 93.6 | 3.7 | 18.0 | 1.1 |
| 0 3 4 | 1.7304 | 52.87 | 2 | 127.9 | 6.9 | 22.3 | 1.7 |
| 2 1 −2 | 1.7098 | 53.55 | 2 | 80.4 | 2.7 | 103.4 | 36.2 |
| −1 3 3 | 1.7070 | 53.65 | 2 | 94.0 | 3.6 | 45.9 | 7.1 |
| 2 −1 2 | 1.7045 | 53.73 | 2 | 43.1 | 0.8 | 61.3 | 12.6 |
| −1 2 5 | 1.6835 | 54.46 | 2 | 105.0 | 4.4 | 7.9 | 0.2 |
| 1 1 −7 | 1.6805 | 54.56 | 2 | 121.0 | 5.8 | 65.8 | 14.2 |
| 2 0 −3 | 1.6683 | 55.00 | 2 | 28.4 | 0.3 | 33.1 | 3.6 |
| 1 3 3 | 1.6651 | 55.11 | 2 | 82.2 | 2.6 | 23.5 | 1.8 |
| 0 2 6 | 1.6590 | 55.33 | 2 | 43.5 | 0.7 | 45.4 | 6.6 |
| 1 −4 3 | 1.6562 | 55.43 | 2 | 194.4 | 14.4 | 78.9 | 20.0 |
| 1 −1 7 | 1.6515 | 55.60 | 2 | 132.2 | 6.6 | 61.8 | 12.2 |
| 0 4 2 | 1.6449 | 55.85 | 2 | 9.4 | 0.0 | 29.4 | 2.7 |
| 0 1 −8 | 1.6445 | 55.86 | 2 | 119.7 | 5.4 | 48.0 | 7.3 |
| 1 2 5 | 1.6409 | 55.99 | 2 | 118.8 | 5.2 | 31.4 | 3.1 |
| 1 −4 0 | 1.6406 | 56.01 | 2 | 27.2 | 0.3 | 31.9 | 3.2 |
| 1 −3 6 | 1.6401 | 56.03 | 2 | 28.8 | 0.3 | 38.2 | 4.6 |
| 1 4 −3 | 1.6400 | 56.03 | 2 | 194.2 | 14.0 | 85.4 | 23.0 |
| 1 0 −7 | 1.6396 | 56.04 | 2 | 155.1 | 8.9 | 8.6 | 0.2 |
| 1 2 −7 | 1.6356 | 56.19 | 2 | 70.1 | 1.8 | 56.7 | 10.1 |
| 0 2 −8 | 1.6175 | 56.88 | 2 | 122.7 | 5.4 | 0.5 | 0.0 |
| 1 −2 7 | 1.6162 | 56.93 | 2 | 75.5 | 2.0 | 56.0 | 9.6 |
| 2 2 −1 | 1.6100 | 57.17 | 2 | 31.3 | 0.3 | 29.2 | 2.6 |
| 2 −2 2 | 1.6093 | 57.19 | 2 | 74.9 | 2.0 | 36.0 | 4.0 |
| 1 0 7 | 1.6053 | 57.35 | 2 | 160.6 | 9.1 | 22.3 | 1.5 |
| 1 4 −4 | 1.5975 | 57.66 | 2 | 57.6 | 1.2 | 30.0 | 2.7 |
| 0 0 8 | 1.5913 | 57.90 | 2 | 28.9 | 0.3 | 39.8 | 4.7 |
| −1 4 1 | 1.5840 | 58.20 | 2 | 119.8 | 4.9 | 19.0 | 1.1 |
| 2 0 −4 | 1.5808 | 58.33 | 2 | 110.8 | 4.2 | 9.2 | 0.3 |
| 2 −1 4 | 1.5582 | 59.25 | 2 | 12.9 | 0.1 | 75.9 | 16.6 |
| 1 4 1 | 1.5524 | 59.50 | 2 | 114.1 | 4.2 | 18.7 | 1.0 |
| 2 0 4 | 1.5457 | 59.78 | 2 | 89.4 | 2.6 | 40.9 | 4.8 |
| −2 2 2 | 1.5414 | 59.97 | 2 | 44.5 | 0.6 | 28.5 | 2.3 |
| 1 3 −7 | 1.5230 | 60.77 | 2 | 138.3 | 5.9 | 5.9 | 0.1 |
| 0 3 −8 | 1.5209 | 60.86 | 2 | 32.1 | 0.3 | 43.1 | 5.2 |
| 1 −3 7 | 1.5134 | 61.19 | 2 | 141.4 | 6.1 | 5.1 | 0.1 |
| −2 1 4 | 1.5119 | 61.26 | 2 | 126.3 | 4.8 | 4.9 | 0.1 |
| 2 2 −4 | 1.5101 | 61.34 | 2 | 105.1 | 3.3 | 9.0 | 0.2 |
| 2 −2 4 | 1.5028 | 61.67 | 2 | 150.7 | 6.8 | 52.5 | 7.5 |
| 2 2 2 | 1.5004 | 61.78 | 2 | 60.0 | 1.1 | 41.1 | 4.6 |
| 2 1 −5 | 1.4936 | 62.09 | 2 | 30.0 | 0.3 | 34.6 | 3.2 |
| 1 −1 8 | 1.4828 | 62.60 | 2 | 17.6 | 0.1 | 31.3 | 2.6 |
| 0 1 8 | 1.4781 | 62.82 | 2 | 124.3 | 4.4 | 9.4 | 0.2 |
| 0 5 −4 | 1.4760 | 62.92 | 2 | 95.0 | 2.6 | 5.3 | 0.1 |
| 2 1 4 | 1.4698 | 63.21 | 2 | 128.3 | 4.7 | 4.1 | 0.0 |
| 1 0 −8 | 1.4690 | 63.25 | 2 | 36.5 | 0.4 | 40.7 | 4.3 |
| 2 −3 0 | 1.4597 | 63.70 | 2 | 110.5 | 3.4 | 52.8 | 7.2 |
| 2 2 −5 | 1.4422 | 64.57 | 2 | 32.5 | 0.3 | 42.0 | 4.5 |
| 1 0 8 | 1.4407 | 64.64 | 2 | 3.2 | 0.0 | 41.4 | 4.3 |
| 2 −3 3 | 1.4399 | 64.68 | 2 | 3.6 | 0.0 | 29.8 | 2.3 |
| 0 4 4 | 1.4321 | 65.08 | 2 | 169.9 | 7.7 | 75.5 | 14.3 |
| −1 4 3 | 1.4292 | 65.23 | 2 | 1.9 | 0.0 | 31.9 | 2.5 |
| 2 3 0 | 1.4278 | 65.30 | 2 | 89.7 | 2.1 | 60.3 | 9.1 |
| −2 1 5 | 1.4196 | 65.72 | 2 | 2.2 | 0.0 | 35.2 | 3.1 |
| 0 5 1 | 1.4088 | 66.29 | 2 | 41.7 | 0.4 | 40.5 | 4.0 |
| 1 3 −8 | 1.4057 | 66.46 | 2 | 9.5 | 0.0 | 46.1 | 5.2 |
| 1 4 3 | 1.3995 | 66.79 | 2 | 15.3 | 0.1 | 58.2 | 8.2 |
| 2 −3 4 | 1.3985 | 66.84 | 2 | 110.2 | 3.1 | 43.1 | 4.5 |
| 2 3 −4 | 1.3947 | 67.05 | 2 | 106.8 | 2.8 | 48.0 | 5.6 |
| 1 −5 1 | 1.3882 | 67.41 | 2 | 47.7 | 0.6 | 51.2 | 6.3 |
| 2 0 −6 | 1.3881 | 67.41 | 2 | 58.7 | 0.9 | 103.2 | 25.5 |
| 0 3 −9 | 1.3858 | 67.54 | 2 | 11.4 | 0.0 | 55.5 | 7.4 |
| −1 1 8 | 1.3809 | 67.81 | 2 | 1.8 | 0.0 | 42.4 | 4.3 |
| 0 5 −6 | 1.3769 | 68.04 | 2 | 83.7 | 1.7 | 47.3 | 5.3 |
| 1 5 −1 | 1.3681 | 68.53 | 2 | 55.6 | 0.7 | 50.7 | 6.0 |
| 2 2 −6 | 1.3667 | 68.61 | 2 | 117.2 | 3.3 | 112.1 | 29.4 |
| 1 2 7 | 1.3561 | 69.22 | 2 | 52.0 | 0.6 | 53.8 | 6.7 |
| 2 0 6 | 1.3526 | 69.43 | 2 | 46.8 | 0.5 | 97.7 | 22.0 |
| 1 2 −9 | 1.3521 | 69.46 | 2 | 36.1 | 0.3 | 39.2 | 3.5 |
| 2 −2 6 | 1.3499 | 69.59 | 2 | 95.2 | 2.1 | 63.3 | 9.2 |
| 0 5 2 | 1.3486 | 69.67 | 2 | 47.8 | 0.5 | 72.4 | 12.0 |
| 2 3 −5 | 1.3474 | 69.74 | 2 | 41.0 | 0.4 | 35.0 | 2.8 |
| −1 4 4 | 1.3440 | 69.94 | 2 | 16.1 | 0.1 | 34.5 | 2.7 |

### Limits

Texture, absorption, anomalous scattering and diffuse scattering are left out. No thermal factors or expansion could be calculated for S4, since too many of its interpolated phonons in the learned potential are imaginary. The neutron pattern is the nuclei's alone, with no magnetic lines. Fluorescence from Mn would raise the background at this wavelength (copper Kα₁).

## Optical properties of YMnCNO3 in polymorph S4

It is one ordered structure, in space group P1.

#### Set-up

The cell has 28 atoms, and these vectors in Å, which fix the axes x, y and z and all fractional coordinates: a₁ = (3.5901, -0.0164, -0.0061); a₂ = (-0.0934, 7.5414, 0.0295); a₃ = (-0.2711, -3.4063, 12.7177). The ground state is that of r²SCAN+rVV10 in VASP, at 600 eV on a 5×3×2 mesh, with 212 valence electrons. A Hubbard U − J of 1.8 eV on the d shell of Mn is added, as calculated in VASP for this composition, chosen within the range tried to match HSE06's moment, and the structure is kept as it was relaxed, without a U and with the relaxation's own spins. The spins are in the lowest collinear order that was found for a cell of 28 atoms, with opposed sublattices.

```
       N       E                     dE             d eps       ncg     rms          rms(c)
DAV:   1     0.505860763386E+04    0.50586E+04   -0.10175E+05  9776   0.230E+03
DAV:   2     0.734509984747E+03   -0.43241E+04   -0.41706E+04 11544   0.113E+03
DAV:   3    -0.211295535577E+03   -0.94581E+03   -0.87463E+03 15368   0.591E+02
DAV:   4    -0.405900758317E+03   -0.19461E+03   -0.18322E+03 16816   0.321E+02
DAV:   5    -0.441919183040E+03   -0.36018E+02   -0.35056E+02 16880   0.158E+02
DAV:   6    -0.449548276812E+03   -0.76291E+01   -0.74126E+01 16880   0.558E+01    0.841E+01
DAV:   7    -0.350999666965E+03    0.98549E+02   -0.98685E+01 14856   0.104E+02    0.614E+01
DAV:   8    -0.344479128614E+03    0.65205E+01   -0.56531E+01 16368   0.568E+01    0.539E+01
DAV:   9    -0.345024027511E+03   -0.54490E+00   -0.18299E+01 16256   0.320E+01    0.398E+01
DAV:  10    -0.344924648386E+03    0.99379E-01   -0.45294E+00 15280   0.434E+01    0.120E+01
DAV:  11    -0.345129287107E+03   -0.20464E+00   -0.18491E+00 16104   0.955E+00    0.288E+00
DAV:  12    -0.345055234872E+03    0.74052E-01   -0.76222E-01 15888   0.147E+01    0.175E+00
DAV:  13    -0.345053855275E+03    0.13796E-02   -0.17114E-01 15616   0.357E+00    0.987E-01
DAV:  14    -0.345056628317E+03   -0.27730E-02   -0.58815E-02 15832   0.306E+00    0.871E-01
DAV:  15    -0.345055844709E+03    0.78361E-03   -0.14945E-02 16240   0.989E-01    0.468E-01
DAV:  16    -0.345055645313E+03    0.19940E-03   -0.11174E-02 16232   0.146E+00    0.200E-01
DAV:  17    -0.345055789951E+03   -0.14464E-03   -0.27175E-03 15584   0.351E-01    0.148E-01
DAV:  18    -0.345055730874E+03    0.59077E-04   -0.68420E-04 15088   0.193E-01    0.131E-01
DAV:  19    -0.345055713466E+03    0.17408E-04   -0.82046E-04 14536   0.218E-01    0.754E-02
DAV:  20    -0.345055718288E+03   -0.48228E-05   -0.46874E-05  8600   0.107E-01
   1 F= -.34505572E+03 E0= -.34505572E+03  d E =-.168947E-18  mag=     0.0000
```

Its density was then held while many empty bands were found on other meshes. ε₂ is the sum of the squared dipoles of all the vertical transitions at each energy, integrated by tetrahedra, and ε₁ follows from it by the Kramers–Kronig relation. This treats electrons and holes as independent, so it has no excitons, no local fields and no transitions that need a phonon. These are the optical run's main settings.

```
ENCUT = 600
NBANDS = 216
ISMEAR = -5
SIGMA = 0.03
ISPIN = 2
LDAU = True
LDAUL = -1 -1 -1 2 -1
LDAUU = 0.0 0.0 0.0 1.8 0.0
METAGGA = R2SCAN
LUSE_VDW = True
BPARAM = 11.95
CPARAM = 0.0093
ICHARG = 11
LOPTICS = True
OMEGAMAX = 120
NEDOS = 12001
CSHIFT = 1e-06
```

#### Convergence

On the 5×2×1 mesh VASP's real part begins with the static tensor:

```
  frequency dependent      REAL DIELECTRIC FUNCTION (independent particle, no local field effects) density-density
     E(ev)        X           Y           Z          XY          YZ          ZX
    0.000000    3.481791    4.441786    3.632049   -0.090392    0.299605    0.091095
```

On the 7×3×2 mesh VASP's real part begins with the static tensor:

```
  frequency dependent      REAL DIELECTRIC FUNCTION (independent particle, no local field effects) density-density
     E(ev)        X           Y           Z          XY          YZ          ZX
    0.000000    3.486953    4.444800    3.629622   -0.090242    0.296824    0.089250
```

| Mesh | Distinct points | Bands | Complete to (eV) | Least direct gap (eV) | ε₁(0) along x | Along y | Along z | Mean |
| --- | --- | --- | --- | --- | --- | --- | --- | --- |
| 5×2×1 | 6 | 216 | 22.07 | 3.140 | 3.482 | 4.442 | 3.632 | 3.852 |
| 7×3×2 | 22 | 224 | 23.16 | 3.140 | 3.487 | 4.445 | 3.630 | 3.854 |

A run is complete up to its top band's lowest level, measured from the valence top. VASP rounds the number of bands up to suit its processors, so two meshes can have unlike numbers. The finer mesh is the one used from here on. As a check, the static limit was also summed directly from the dipoles at the mesh's points, as ε = 1 + (8π e²/V) Σ w r²/ΔE, where r² is the squared dipole as a mean over x, y and z, with e² = 14.400 eV Å, V = 344.65 Å³ and w each point's weight with its spins. That gives 3.854, against 3.854 from VASP. Up to 20 eV, where both runs are complete, this sum is 3.575 on the coarser mesh and 3.574 on the finer. The table shows how this sum and the oscillator strengths build up with the transitions' energy.

| Up to (eV) | ε₁(0) so far | Electrons' worth of strength |
| --- | --- | --- |
| 4 | 1.064 | 0.22 |
| 5 | 1.227 | 1.07 |
| 6 | 1.509 | 3.23 |
| 7 | 1.909 | 7.48 |
| 8 | 2.275 | 12.60 |
| 9 | 2.545 | 17.46 |
| 10 | 2.770 | 22.52 |
| 11 | 2.947 | 27.40 |
| 12 | 3.086 | 31.99 |
| 14 | 3.270 | 39.67 |
| 16 | 3.386 | 46.15 |
| 18 | 3.485 | 53.28 |
| 20 | 3.574 | 61.30 |
| 22 | 3.642 | 68.70 |
| 24 | 3.689 | 74.94 |
| 26 | 3.723 | 80.24 |
| 28 | 3.766 | 88.05 |
| 30 | 3.804 | 95.93 |
| all | 3.854 | 115.64 |

A complete set of bands would give about the cell's 212 electrons, so 96 are missing, all in transitions above 23.16 eV. One electron's strength at the energy ΔE adds (4π e² ħ²/mV)/ΔE² = 4.00 eV²/ΔE² to the static permittivity. So the permittivity here is too low, by at most 96 × 4.00/23.16² = 0.72, and by less as far as those transitions lie higher.

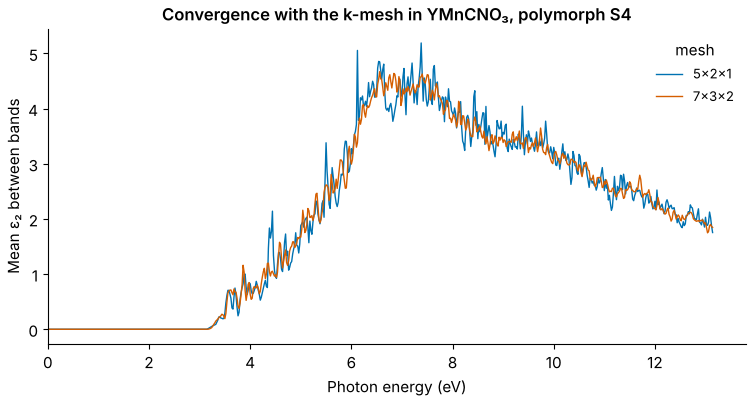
The mean ε₂ of transitions between bands on each k-mesh, as calculated, with no shift and no further smoothing.

#### The gap

The band edges were sought on the finer mesh and in a further run at the held density, at Γ and at the points where the band edges lay without a U. These are VASP's levels in eV round the gap, where the edges and the least direct gap lie.

```
 spin component 2
 k-point     4 :       0.4286    0.0000    0.0000
  band No.  band energies     occupation
    105       4.1834      1.00000
    106       4.3186      1.00000
    107       7.6488      0.00000
    108       7.7064      0.00000
 spin component 2
 k-point     1 :       0.0000    0.0000    0.0000
  band No.  band energies     occupation
    105       3.7709      1.00000
    106       4.1057      1.00000
    107       7.2457      0.00000
    108       7.8332      0.00000
```

So r²SCAN+rVV10+U has the valence top at (0.429, 0, 0), spin 2 and the conduction bottom at Γ, spin 2, and its gap is 7.2457 − 4.3186 = 2.927 eV. The least direct gap is 3.140 eV, at Γ, spin 2.

A semilocal functional tends to make gaps too narrow, so the levels were calculated again in the hybrid HSE06, with no U. A gap needs fewer k-points than a spectrum does. It was run at 500 eV on a 4×2×1 mesh, with the points where the band edges lay without a U added at no weight where the mesh lacks them. r²SCAN+U was run first with the same settings and no rVV10, to give the starting orbitals and a gap to compare with.

```
 spin component 1
 k-point     1 :       0.0000    0.0000    0.0000
  band No.  band energies     occupation
    105       3.7857      1.00000
    106       4.1167      1.00000
    107       7.3448      0.00000
    108       7.9045      0.00000
 k-point     2 :       0.2500    0.0000    0.0000
  band No.  band energies     occupation
    105       4.0277      1.00000
    106       4.1951      1.00000
    107       7.6435      0.00000
    108       7.9042      0.00000
 k-point     3 :       0.5000    0.0000    0.0000
  band No.  band energies     occupation
    105       4.1996      1.00000
    106       4.3191      1.00000
    107       7.6768      0.00000
    108       7.7468      0.00000
 k-point     4 :       0.0000    0.5000    0.0000
  band No.  band energies     occupation
    105       3.8564      1.00000
    106       4.2617      1.00000
    107       7.6331      0.00000
    108       8.0143      0.00000
 k-point     5 :       0.2500    0.5000    0.0000
  band No.  band energies     occupation
    105       4.0814      1.00000
    106       4.2598      1.00000
    107       7.7277      0.00000
    108       7.9388      0.00000
 k-point     6 :       0.5000    0.5000    0.0000
  band No.  band energies     occupation
    105       4.1851      1.00000
    106       4.2864      1.00000
    107       7.8853      0.00000
    108       8.0345      0.00000
 spin component 2
 k-point     1 :       0.0000    0.0000    0.0000
  band No.  band energies     occupation
    105       3.7836      1.00000
    106       4.1196      1.00000
    107       7.3199      0.00000
    108       7.8793      0.00000
 k-point     2 :       0.2500    0.0000    0.0000
  band No.  band energies     occupation
    105       4.0362      1.00000
    106       4.2133      1.00000
    107       7.6258      0.00000
    108       7.8948      0.00000
 k-point     3 :       0.5000    0.0000    0.0000
  band No.  band energies     occupation
    105       4.2088      1.00000
    106       4.3454      1.00000
    107       7.6724      0.00000
    108       7.7504      0.00000
 k-point     4 :       0.0000    0.5000    0.0000
  band No.  band energies     occupation
    105       3.8500      1.00000
    106       4.2623      1.00000
    107       7.5796      0.00000
    108       7.9801      0.00000
 k-point     5 :       0.2500    0.5000    0.0000
  band No.  band energies     occupation
    105       4.0912      1.00000
    106       4.2762      1.00000
    107       7.7021      0.00000
    108       7.9271      0.00000
 k-point     6 :       0.5000    0.5000    0.0000
  band No.  band energies     occupation
    105       4.1991      1.00000
    106       4.3143      1.00000
    107       7.8864      0.00000
    108       8.0091      0.00000
```

Its gap is 7.3199 − 4.3454 = 2.974 eV, and its least direct gap among these few points 3.200 eV. The hybrid then took these settings and cycles.

```
ENCUT = 500
NBANDS = 136
ISPIN = 2
GGA = PE
LHFCALC = True
HFSCREEN = 0.20787
PRECFOCK = Fast
```

```
       N       E                     dE             d eps       ncg     rms          rms(c)
DAV:   1    -0.308535347007E+03   -0.30854E+03   -0.29076E+00  4920   0.127E+01    0.367E+00
DAV:   2    -0.308575624928E+03   -0.40278E-01   -0.26893E-01  6256   0.437E+00    0.273E+00
DAV:   3    -0.308573846530E+03    0.17784E-02   -0.26066E-02  6072   0.157E+00    0.209E+00
DAV:   4    -0.308571432084E+03    0.24144E-02   -0.26579E-03  3512   0.718E-01    0.156E+00
DAV:   5    -0.308570285357E+03    0.11467E-02   -0.31956E-03  3864   0.500E-01    0.113E+00
DAV:   6    -0.308569788612E+03    0.49675E-03   -0.15953E-03  3192   0.487E-01    0.846E-01
DAV:   7    -0.308569601609E+03    0.18700E-03   -0.14066E-03  3040   0.341E-01
   1 F= -.30856960E+03 E0= -.30856960E+03  d E =-.112616E-51  mag=    -0.0000
```

These are its levels at every point that was run.

```
 spin component 1
 k-point     1 :       0.0000    0.0000    0.0000
  band No.  band energies     occupation
    105       3.0755      1.00000
    106       3.3943      1.00000
    107       7.6331      0.00000
    108       8.2354      0.00000
 k-point     2 :       0.2500    0.0000    0.0000
  band No.  band energies     occupation
    105       3.3316      1.00000
    106       3.4952      1.00000
    107       7.9490      0.00000
    108       8.2486      0.00000
 k-point     3 :       0.5000    0.0000    0.0000
  band No.  band energies     occupation
    105       3.5104      1.00000
    106       3.6414      1.00000
    107       7.9801      0.00000
    108       8.0508      0.00000
 k-point     4 :       0.0000    0.5000    0.0000
  band No.  band energies     occupation
    105       3.1627      1.00000
    106       3.5633      1.00000
    107       7.9285      0.00000
    108       8.2941      0.00000
 k-point     5 :       0.2500    0.5000    0.0000
  band No.  band energies     occupation
    105       3.3934      1.00000
    106       3.5696      1.00000
    107       8.0508      0.00000
    108       8.2904      0.00000
 k-point     6 :       0.5000    0.5000    0.0000
  band No.  band energies     occupation
    105       3.4955      1.00000
    106       3.6030      1.00000
    107       8.2397      0.00000
    108       8.3723      0.00000
 spin component 2
 k-point     1 :       0.0000    0.0000    0.0000
  band No.  band energies     occupation
    105       3.0746      1.00000
    106       3.3980      1.00000
    107       7.6056      0.00000
    108       8.2070      0.00000
 k-point     2 :       0.2500    0.0000    0.0000
  band No.  band energies     occupation
    105       3.3413      1.00000
    106       3.5166      1.00000
    107       7.9294      0.00000
    108       8.2394      0.00000
 k-point     3 :       0.5000    0.0000    0.0000
  band No.  band energies     occupation
    105       3.5210      1.00000
    106       3.6710      1.00000
    107       7.9716      0.00000
    108       8.0593      0.00000
 k-point     4 :       0.0000    0.5000    0.0000
  band No.  band energies     occupation
    105       3.1564      1.00000
    106       3.5644      1.00000
    107       7.8722      0.00000
    108       8.2569      0.00000
 k-point     5 :       0.2500    0.5000    0.0000
  band No.  band energies     occupation
    105       3.4050      1.00000
    106       3.5881      1.00000
    107       8.0222      0.00000
    108       8.2788      0.00000
 k-point     6 :       0.5000    0.5000    0.0000
  band No.  band energies     occupation
    105       3.5117      1.00000
    106       3.6341      1.00000
    107       8.2408      0.00000
    108       8.3469      0.00000
```

The valence top lies at (0.5, 0, 0) in spin 2 and the conduction bottom at Γ in spin 2, so the gap is 7.6056 − 3.6710 = 3.935 eV. Among these points the least direct gap is 4.208 eV, at Γ. At the same settings the hybrid thus changes the gap by +0.960 eV. Those settings, with no rVV10, a lower cutoff and fewer points, take the gap from r²SCAN+rVV10+U's 2.927 to 2.974 eV, which no error bar here covers. Against the gap of the spectrum's own bands, HSE06's lies 3.9346 − 2.9271 = 1.0075 eV higher. Moving all their empty levels up by that puts their least direct gap at 3.140 + 1.007 = 4.15 eV.

These are the gaps within each spin, from the levels of those two runs.

| Spin | r²SCAN+U (eV) | HSE06 (eV) | Change |
| --- | --- | --- | --- |
| 1 | 3.025 | 3.992 | +0.967 |
| 2 | 2.974 | 3.935 | +0.961 |

For an error bar both were run again on a 3×2×1 mesh. First r²SCAN+U, then HSE06:

```
 spin component 2
 k-point     4 :       0.3333    0.5000    0.0000
  band No.  band energies     occupation
    105       4.1492      1.00000
    106       4.3015      1.00000
    107       7.7848      0.00000
    108       7.9015      0.00000
 spin component 2
 k-point     1 :       0.0000    0.0000    0.0000
  band No.  band energies     occupation
    105       3.7833      1.00000
    106       4.1224      1.00000
    107       7.3192      0.00000
    108       7.8787      0.00000
```

```
 spin component 2
 k-point     4 :       0.3333    0.5000    0.0000
  band No.  band energies     occupation
    105       3.4632      1.00000
    106       3.6148      1.00000
    107       8.1219      0.00000
    108       8.2514      0.00000
 spin component 2
 k-point     1 :       0.0000    0.0000    0.0000
  band No.  band energies     occupation
    105       3.0751      1.00000
    106       3.3968      1.00000
    107       7.6068      0.00000
    108       8.2082      0.00000
```

Here the gaps are 7.3192 − 4.3015 = 3.018 eV and 7.6068 − 3.6148 = 3.992 eV, so the hybrid's change is +0.974 eV. HSE06's gaps on the two meshes differ by |3.9346 − 3.9920| = 0.0574 eV.

Spin–orbit coupling was left out, since without a U no p, d or f shell of arsenic or a heavier element makes up 5% of either band edge.

#### Which transitions are allowed

A transition's oscillator strength along an axis is f = ΔE |r|² / (ħ²/2m), with r the dipole between its two states, read from VASP's file WAVEDER. It is added up over degenerate levels, for one spin. ħ²/2m is 3.810 eV Å². Here and below, physical constants are CODATA's. V1 is the highest filled band and C1 the lowest empty one. Here a transition counts as allowed if f reaches 0.05 along some axis, as forbidden if it stays under 0.001, and as weak in between. These are the lowest at the points of the further run, among those from at most the 11 highest filled bands to at most the 7 lowest empty ones, with r²SCAN+rVV10+U's own energies.

At Γ:

| ΔE (eV) | Spin | From | To | r² along x, y, z (Å²) | f along x | f along y | f along z | Kind |
| --- | --- | --- | --- | --- | --- | --- | --- | --- |
| 3.140 | 2 | V1 (Mn d 59% and O p 29%) | C1 (Mn d 42% and O s 12%) | 0.0027, 0.0002, 0.0345 | 0.0022 | 0.0002 | 0.0284 | weak |
| 3.167 | 1 | V1 (Mn d 59% and O p 30%) | C1 (Mn d 40% and O s 13%) | 0.0024, 0.0001, 0.0320 | 0.0020 | 0.0001 | 0.0266 | weak |
| 3.475 | 2 | V2 (Mn d 56% and O p 30%) | C1 (Mn d 42% and O s 12%) | 0.0012, 0.0354, 0.0499 | 0.0011 | 0.0323 | 0.0455 | weak |
| 3.497 | 1 | V2 (Mn d 56% and O p 30%) | C1 (Mn d 40% and O s 13%) | 0.0020, 0.0316, 0.0449 | 0.0018 | 0.0290 | 0.0412 | weak |
| 3.706 | 2 | V3 (Mn d 56% and O p 40%) | C1 (Mn d 42% and O s 12%) | 0.0248, 0.0002, 0.0004 | 0.0242 | 0.0002 | 0.0004 | weak |
| 3.728 | 2 | V1 (Mn d 59% and O p 29%) | C2 (Mn d 52% and O p 13%) | 0.0022, 0.0150, 0.0009 | 0.0022 | 0.0146 | 0.0009 | weak |
| 3.756 | 1 | V1 (Mn d 59% and O p 30%) | C2 (Mn d 49%, O p 14% and C p 12%) | 0.0005, 0.0077, 0.0005 | 0.0005 | 0.0076 | 0.0005 | weak |
| 3.785 | 2 | V1 (Mn d 59% and O p 29%) | C3 (Mn d 56% and C p 10%) | 0.0125, 0.0263, 0.0002 | 0.0124 | 0.0261 | 0.0002 | weak |
| 3.807 | 1 | V1 (Mn d 59% and O p 30%) | C3 (Mn d 59%) | 0.0122, 0.0249, 0.0000 | 0.0122 | 0.0249 | 0.0000 | weak |
| 3.865 | 1 | V3 (Mn d 57% and O p 38%) | C1 (Mn d 40% and O s 13%) | 0.0192, 0.0004, 0.0007 | 0.0195 | 0.0004 | 0.0007 | weak |
| 4.062 | 2 | V2 (Mn d 56% and O p 30%) | C2 (Mn d 52% and O p 13%) | 0.0014, 0.0010, 0.0024 | 0.0015 | 0.0010 | 0.0026 | weak |
| 4.086 | 1 | V2 (Mn d 56% and O p 30%) | C2 (Mn d 49%, O p 14% and C p 12%) | 0.0003, 0.0027, 0.0039 | 0.0003 | 0.0029 | 0.0042 | weak |

At (0, -0.5, 0):

| ΔE (eV) | Spin | From | To | r² along x, y, z (Å²) | f along x | f along y | f along z | Kind |
| --- | --- | --- | --- | --- | --- | --- | --- | --- |
| 3.271 | 2 | V1 (Mn d 57% and O p 29%) | C1 (Mn d 59% and O p 15%) | 0.0000, 0.0110, 0.0223 | 0.0000 | 0.0095 | 0.0192 | weak |
| 3.325 | 1 | V1 (Mn d 57% and O p 29%) | C1 (Mn d 57% and O p 15%) | 0.0000, 0.0125, 0.0193 | 0.0000 | 0.0109 | 0.0169 | weak |
| 3.683 | 2 | V2 (Mn d 57% and O p 27%) | C1 (Mn d 59% and O p 15%) | 0.0011, 0.0944, 0.0244 | 0.0011 | 0.0913 | 0.0236 | allowed |
| 3.687 | 2 | V1 (Mn d 57% and O p 29%) | C2 (Mn d 42%, Y d 18% and C p 14%) | 0.0021, 0.1471, 0.0458 | 0.0020 | 0.1423 | 0.0444 | allowed |
| 3.721 | 1 | V1 (Mn d 57% and O p 29%) | C2 (Mn d 43%, Y d 18% and C p 13%) | 0.0024, 0.0942, 0.0338 | 0.0024 | 0.0920 | 0.0330 | allowed |
| 3.730 | 1 | V2 (Mn d 57% and O p 27%) | C1 (Mn d 57% and O p 15%) | 0.0038, 0.0981, 0.0225 | 0.0037 | 0.0960 | 0.0220 | allowed |
| 3.779 | 2 | V1 (Mn d 57% and O p 29%) | C3 (Mn d 31%, Y d 29% and C p 18%) | 0.0006, 0.1206, 0.0037 | 0.0006 | 0.1196 | 0.0037 | allowed |
| 3.792 | 1 | V1 (Mn d 57% and O p 29%) | C3 (Mn d 30%, Y d 30% and C p 18%) | 0.0011, 0.1271, 0.0031 | 0.0011 | 0.1265 | 0.0031 | allowed |
| 3.940 | 1 | V1 (Mn d 57% and O p 29%) | C4 (Mn d 31%, Y d 19% and C p 16%) | 0.0000, 0.1418, 0.0002 | 0.0000 | 0.1466 | 0.0002 | allowed |
| 3.944 | 2 | V1 (Mn d 57% and O p 29%) | C4 (Mn d 37%, Y d 18% and C p 15%) | 0.0006, 0.1561, 0.0000 | 0.0006 | 0.1616 | 0.0000 | allowed |
| 3.950 | 2 | V3 (Mn d 54% and O p 40%) | C1 (Mn d 59% and O p 15%) | 0.0005, 0.0195, 0.0041 | 0.0005 | 0.0202 | 0.0042 | weak |
| 3.998 | 2 | V1 (Mn d 57% and O p 29%) | C5 (Mn d 32%, Y d 27% and C p 11%) | 0.0004, 0.0580, 0.0011 | 0.0004 | 0.0609 | 0.0011 | allowed |

The lowest transition, at Γ, goes from Mn d 59% and O p 29% to Mn d 42% and O s 12%. It is weak, with f = 0.028 along z. The lowest allowed one at the points listed lies 0.543 eV higher, at (0, -0.5, 0).

#### The spectrum

These are rows of VASP's imaginary part, every 0.1 eV and then every 0.5, on the 7×3×2 mesh, from just under the gap, before any shift.

```
  frequency dependent IMAGINARY DIELECTRIC FUNCTION (independent particle, no local field effects) density-density
     E(ev)      X         Y         Z        XY        YZ        ZX
    2.900000    0.000000    0.000000    0.000000    0.000000    0.000000    0.000000
    3.000000    0.000000    0.000000    0.000000    0.000000    0.000000    0.000000
    3.100000    0.000000    0.000000    0.000000    0.000000    0.000000    0.000000
    3.200000    0.002200    0.006039    0.019716   -0.000700   -0.005491   -0.003017
    3.300000    0.025773    0.110403    0.203541   -0.013321   -0.115021   -0.005879
    3.400000    0.046228    0.357830    0.275415   -0.062519   -0.258296    0.048233
    3.500000    0.153627    0.254842    0.125606    0.022372   -0.080983    0.018639
    3.600000    0.957580    0.816821    0.339597    0.115388    0.170632   -0.018566
    3.700000    0.528678    1.241202    0.266845    0.066492    0.340809   -0.026359
    3.800000    0.282035    0.940236    0.154301    0.090501    0.217167    0.047131
    3.900000    0.327740    1.609504    0.211224   -0.137270    0.330962    0.003404
    4.000000    0.274881    1.296478    0.292704   -0.149910    0.235716    0.037770
    4.100000    0.439063    1.468122    0.363275    0.062340    0.216480    0.142725
    4.200000    0.492326    1.179914    0.371096    0.009607    0.292925    0.024601
    4.300000    0.614860    1.458993    0.514869    0.027514    0.445358    0.006491
    4.400000    0.833362    1.480423    0.525342    0.125503    0.247544    0.022397
    4.500000    1.060484    1.371340    0.566949    0.230855    0.403657    0.178289
    4.600000    1.111300    2.676003    0.854270    0.151295    0.089603   -0.069739
    4.700000    1.277101    2.260155    0.948039    0.228633    0.411265   -0.136807
    4.800000    1.117435    2.160630    0.946855   -0.106774    0.468847    0.005811
    4.900000    1.303012    2.056534    1.194868   -0.001568    0.258467    0.013006
    5.000000    1.206469    2.660038    1.148556   -0.147838    0.212170    0.186127
    5.100000    1.186656    3.239259    0.979635    0.026695    0.065361    0.072957
    5.200000    1.236529    3.523143    1.301343    0.002589    0.191441    0.270935
    5.300000    1.661153    4.287153    1.421342   -0.265102    0.095488    0.139231
    5.400000    1.361782    3.274131    1.318445   -0.178653    0.197262    0.015062
    5.500000    1.763944    4.730705    1.378192   -0.144569    0.514598    0.066788
    5.600000    2.038047    4.829810    1.654253   -0.019825    0.873338    0.145788
    5.700000    1.876932    4.797027    1.686079   -0.071846    0.634191    0.104403
    5.800000    2.190213    5.212361    1.880729   -0.068723    1.123378    0.117253
    5.900000    1.873069    4.084949    1.674825   -0.161655    0.964668   -0.015849
    6.000000    1.955751    4.906059    2.057279    0.081809    1.241079   -0.007136
    6.100000    2.054488    5.436594    2.423763    0.155804    1.236779    0.048197
    6.200000    2.369072    6.095771    2.982604   -0.087414    1.680438    0.188785
    6.300000    2.425101    6.327831    3.144379   -0.080355    1.486562    0.207747
    6.400000    2.638824    6.746060    3.168839   -0.185840    1.301090    0.319519
    6.500000    2.419456    6.799812    3.315286   -0.403965    1.364808    0.243028
    6.600000    2.708455    7.218481    3.594349   -0.444132    1.476451    0.219304
    6.700000    2.676265    6.771703    3.747006   -0.395839    1.262885    0.240348
    6.800000    2.772152    6.653457    3.729830   -0.307315    1.239090    0.230713
    6.900000    2.939685    6.054367    3.723260   -0.403375    1.310615    0.319533
    7.000000    2.924585    5.567238    3.897156   -0.252793    1.137860    0.423314
    7.100000    2.996057    5.790369    4.086350   -0.232805    0.881637    0.160886
    7.200000    3.266587    5.765846    4.101648   -0.621537    0.765938    0.386122
    7.300000    3.381590    5.694813    4.230527   -0.778943    0.835414    0.281245
    7.400000    3.524316    5.588862    4.724727   -0.555088    0.717306    0.521616
    7.500000    3.493413    5.830565    4.438838   -0.614277    1.170541    0.575897
    7.600000    3.210393    5.275518    4.574368   -0.648807    0.664662    0.604476
    7.700000    3.420814    5.296479    4.526621   -0.580073    1.037757    0.599481
    7.800000    3.285707    4.975935    4.031174   -0.349837    0.816611    0.407451
    7.900000    3.258630    4.998226    4.149447   -0.276891    0.691690    0.385824
    8.000000    2.937336    4.521188    4.016780   -0.082798    0.475469    0.363951
    8.100000    2.928029    4.342475    4.012423   -0.222588    0.323620    0.191558
    8.200000    3.124882    4.206287    4.288551   -0.246929    0.397483    0.407081
    8.300000    3.006863    4.180704    4.202067   -0.205209    0.129259    0.211483
    8.400000    2.939540    3.641338    3.849420   -0.035299   -0.016486    0.310522
    8.500000    3.063503    3.480812    4.267192   -0.249278   -0.153706    0.431816
    8.600000    2.912988    3.499621    3.907840   -0.238234   -0.072048    0.253301
    8.700000    2.981125    3.300979    3.791636   -0.053686   -0.034782    0.196306
    8.800000    3.274354    3.233302    3.559223   -0.025913   -0.088572    0.255631
    8.900000    3.219417    3.040103    3.581185   -0.166657   -0.148502    0.157419
    9.000000    3.306908    2.895831    3.905087    0.000248   -0.201121    0.186573
    9.100000    3.515877    3.033134    3.713496   -0.054573    0.040353    0.093120
    9.200000    3.512220    3.336970    3.939186    0.042289   -0.161278    0.079874
    9.300000    3.531476    3.039480    3.787256    0.066702   -0.081519    0.048570
    9.400000    3.154855    3.015526    3.557521    0.055322   -0.253341   -0.063947
    9.500000    3.245672    2.788986    3.445294   -0.070425   -0.210181   -0.052676
    9.600000    3.392880    2.897988    3.577890   -0.043197   -0.026927   -0.138593
    9.700000    3.404792    2.890356    3.645220    0.009396   -0.206734   -0.120813
    9.800000    3.423894    2.820298    3.355749    0.023827   -0.258558   -0.154788
    9.900000    3.523979    2.828728    3.178427   -0.055460   -0.058870   -0.076131
   10.000000    3.361574    2.768613    3.151000   -0.130266   -0.007554   -0.147804
   10.100000    3.339249    2.719314    3.190848   -0.079768   -0.120245   -0.110119
   10.200000    3.410527    2.710540    3.189335    0.103609   -0.215979    0.050779
   10.300000    3.247434    2.820919    2.840149   -0.055896   -0.068833    0.022696
   10.400000    3.156158    2.700693    3.194809   -0.049721    0.035860   -0.035056
   10.500000    3.100000    2.835289    3.109771   -0.106458    0.208086   -0.002287
   10.600000    3.186380    2.786855    3.058723   -0.091115    0.090236   -0.087290
   10.700000    3.138724    2.576715    2.971704   -0.072733   -0.222538   -0.138510
   10.800000    2.953907    2.465262    2.558698   -0.084358   -0.172047   -0.056722
   10.900000    2.922950    2.496814    2.848171   -0.054244   -0.055664   -0.024393
   11.000000    2.913532    2.537161    2.743690   -0.218039   -0.120779   -0.148668
   11.100000    2.750067    2.141545    2.541413   -0.086922   -0.195457   -0.073626
   11.200000    2.782988    2.017466    2.621964   -0.032363   -0.206382   -0.104465
   11.300000    2.839979    2.083250    2.539606    0.025881   -0.260551   -0.060855
   11.400000    2.801210    2.102299    2.278823    0.044372   -0.393079   -0.048596
   11.500000    3.236696    2.205126    2.631752   -0.041042   -0.595949    0.081114
   11.600000    3.171689    2.094206    2.230354    0.022475   -0.371420   -0.035364
   11.700000    3.608890    2.306726    2.514832    0.062081   -0.414359    0.070764
   11.800000    3.159691    2.066824    2.163808    0.078852   -0.257142   -0.133516
   11.900000    3.158678    1.997700    2.194161    0.031040   -0.240555    0.024691
   12.000000    2.797639    1.770663    1.966797    0.065522   -0.221584   -0.129393
   12.100000    2.573689    1.872165    2.047102    0.026440   -0.209135   -0.042057
   12.200000    2.514616    1.791081    1.928022    0.032689   -0.129383   -0.007693
   12.300000    2.438556    1.867205    1.876608   -0.014691   -0.145226   -0.001320
   12.400000    2.511318    1.821879    1.940109    0.088341   -0.184229   -0.067432
   12.500000    2.317026    1.826375    1.811997    0.020544   -0.083714   -0.024123
   12.600000    2.303037    1.757297    1.908706    0.041787   -0.049120   -0.039808
   12.700000    2.420239    1.856990    2.086906   -0.002660    0.035746    0.002194
   12.800000    2.324207    1.668527    1.919913   -0.060361   -0.001285   -0.031536
   12.900000    2.184389    1.733036    2.016338   -0.032449    0.017324    0.018450
   13.000000    2.157570    1.688057    1.985990   -0.048046    0.062733    0.062973
   13.100000    2.135813    1.749863    1.835873    0.037513    0.049398    0.004071
   13.500000    1.954234    1.489179    1.628759    0.151159    0.021623   -0.062148
   14.000000    1.695877    1.451045    1.667859    0.100916   -0.049406   -0.127966
   14.500000    1.510832    1.222624    1.464266    0.134608   -0.041060   -0.035271
   15.000000    1.332501    1.208930    1.545623    0.080905   -0.151813   -0.004901
   15.500000    1.330350    1.196480    1.314614   -0.007235   -0.050940   -0.028775
   16.000000    1.257037    1.263059    1.289715   -0.009425   -0.100670   -0.049624
   16.500000    1.300225    1.284787    1.323777   -0.066742   -0.083142    0.044764
   17.000000    1.279911    1.176675    1.419128   -0.081420   -0.117682    0.025537
   17.500000    1.427716    1.328402    1.495556   -0.041287   -0.072620    0.053006
   18.000000    1.378666    1.395468    1.557428   -0.114995   -0.115389    0.032714
   18.500000    1.253742    1.441815    1.418915   -0.142338    0.036346    0.073745
   19.000000    1.213164    1.417353    1.432324   -0.109324    0.057125    0.104185
   19.500000    1.184913    1.414766    1.231171   -0.126417    0.041271    0.097459
   20.000000    1.145419    1.454922    1.458303   -0.056231    0.124192    0.156203
   20.500000    1.025812    1.338276    1.328725   -0.117566    0.096165    0.059500
   21.000000    0.988445    1.303534    1.164474   -0.112059    0.084072    0.049979
   21.500000    0.864711    1.088306    1.020586   -0.059563    0.092867    0.058722
   22.000000    0.882026    1.049497    0.917302   -0.016781    0.010271    0.032415
   22.500000    0.842091    0.940359    0.847244   -0.044338    0.009023    0.014519
   23.000000    0.778674    0.835294    0.845158    0.002834    0.036920   -0.006597
```

Every transition under 30 eV was moved up by the 1.007 eV that brings the gap to HSE06's, with its dipole kept, and ε₁ was found again. That takes the mean static permittivity from 3.85 to 3.55, with principal values from 3.16 to 4.14.

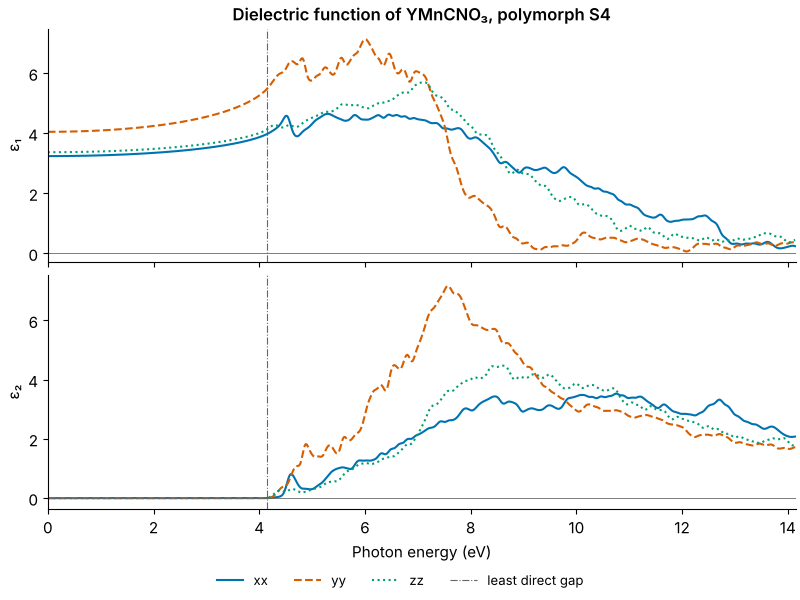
The real (top) and imaginary (bottom) diagonal parts of the dielectric tensor from independent transitions in r²SCAN+rVV10+U, moved up by 1.01 eV to HSE06's gap, smoothed by 0.05 eV.

The table gives the tensor that results, in the axes above, each value as a mean over 0.02 eV. The complex index is n + ik = √ε, the absorption coefficient is α = 4πk/λ, and the reflectance face on is |(√ε − 1)/(√ε + 1)|². In the table n, k and α are those of the mean of the tensor's diagonal, and R is the mean over its three principal polarisations.

| Energy (eV) | ε₁ xx | ε₁ yy | ε₁ zz | ε₁ xy | ε₁ xz | ε₁ yz | ε₂ xx | ε₂ yy | ε₂ zz | ε₂ xy | ε₂ xz | ε₂ yz | n | k | α (1/µm) | R (%) |
| --- | --- | --- | --- | --- | --- | --- | --- | --- | --- | --- | --- | --- | --- | --- | --- | --- |
| 0.0 | 3.24 | 4.05 | 3.37 | -0.08 | 0.08 | 0.25 | 0.00 | 0.00 | 0.00 | 0.00 | 0.00 | 0.00 | 1.885 | 0.000 | 0.00 | 9.4 |
| 0.5 | 3.25 | 4.06 | 3.38 | -0.08 | 0.08 | 0.25 | 0.00 | 0.00 | 0.00 | 0.00 | 0.00 | 0.00 | 1.887 | 0.000 | 0.00 | 9.4 |
| 1.0 | 3.27 | 4.09 | 3.40 | -0.08 | 0.08 | 0.26 | 0.00 | 0.00 | 0.00 | 0.00 | 0.00 | 0.00 | 1.893 | 0.000 | 0.00 | 9.5 |
| 1.5 | 3.30 | 4.15 | 3.43 | -0.08 | 0.08 | 0.27 | 0.00 | 0.00 | 0.00 | 0.00 | 0.00 | 0.00 | 1.905 | 0.000 | 0.00 | 9.7 |
| 2.0 | 3.35 | 4.24 | 3.48 | -0.08 | 0.08 | 0.28 | 0.00 | 0.00 | 0.00 | 0.00 | 0.00 | 0.00 | 1.921 | 0.000 | 0.00 | 9.9 |
| 2.5 | 3.42 | 4.37 | 3.55 | -0.09 | 0.09 | 0.29 | 0.00 | 0.00 | 0.00 | 0.00 | 0.00 | 0.00 | 1.944 | 0.000 | 0.00 | 10.2 |
| 3.0 | 3.51 | 4.55 | 3.65 | -0.09 | 0.09 | 0.32 | 0.00 | 0.00 | 0.00 | 0.00 | 0.00 | 0.00 | 1.976 | 0.000 | 0.00 | 10.7 |
| 3.2 | 3.56 | 4.64 | 3.70 | -0.09 | 0.09 | 0.33 | 0.00 | 0.00 | 0.00 | 0.00 | 0.00 | 0.00 | 1.992 | 0.000 | 0.00 | 10.9 |
| 3.3 | 3.59 | 4.70 | 3.72 | -0.09 | 0.10 | 0.34 | 0.00 | 0.00 | 0.00 | 0.00 | 0.00 | 0.00 | 2.001 | 0.000 | 0.00 | 11.0 |
| 3.4 | 3.62 | 4.75 | 3.75 | -0.09 | 0.10 | 0.34 | 0.00 | 0.00 | 0.00 | 0.00 | 0.00 | 0.00 | 2.010 | 0.000 | 0.00 | 11.2 |
| 3.5 | 3.65 | 4.81 | 3.79 | -0.10 | 0.10 | 0.35 | 0.00 | 0.00 | 0.00 | 0.00 | 0.00 | 0.00 | 2.021 | 0.000 | 0.00 | 11.3 |
| 3.6 | 3.68 | 4.88 | 3.82 | -0.10 | 0.10 | 0.36 | 0.00 | 0.00 | 0.00 | 0.00 | 0.00 | 0.00 | 2.032 | 0.000 | 0.00 | 11.5 |
| 3.7 | 3.72 | 4.96 | 3.86 | -0.10 | 0.10 | 0.37 | 0.00 | 0.00 | 0.00 | 0.00 | 0.00 | 0.00 | 2.044 | 0.000 | 0.00 | 11.7 |
| 3.8 | 3.76 | 5.04 | 3.90 | -0.10 | 0.10 | 0.38 | 0.00 | 0.00 | 0.00 | 0.00 | 0.00 | 0.00 | 2.058 | 0.000 | 0.00 | 11.9 |
| 3.9 | 3.81 | 5.14 | 3.95 | -0.10 | 0.11 | 0.39 | 0.00 | 0.00 | 0.00 | 0.00 | 0.00 | 0.00 | 2.074 | 0.000 | 0.00 | 12.1 |
| 4.0 | 3.87 | 5.25 | 4.01 | -0.10 | 0.11 | 0.39 | 0.00 | 0.00 | 0.00 | 0.00 | 0.00 | 0.00 | 2.092 | 0.000 | 0.00 | 12.4 |
| 4.1 | 3.93 | 5.39 | 4.08 | -0.10 | 0.11 | 0.40 | 0.00 | 0.00 | 0.00 | 0.00 | 0.00 | 0.00 | 2.114 | 0.000 | 0.00 | 12.7 |
| 4.2 | 4.02 | 5.58 | 4.20 | -0.11 | 0.11 | 0.39 | 0.00 | 0.00 | 0.02 | 0.00 | 0.00 | 0.00 | 2.145 | 0.002 | 0.07 | 13.1 |
| 4.3 | 4.13 | 5.85 | 4.30 | -0.12 | 0.14 | 0.35 | 0.02 | 0.10 | 0.19 | -0.01 | -0.01 | -0.10 | 2.182 | 0.024 | 1.04 | 13.7 |
| 4.4 | 4.28 | 6.03 | 4.20 | -0.09 | 0.14 | 0.52 | 0.05 | 0.34 | 0.28 | -0.06 | 0.05 | -0.25 | 2.200 | 0.050 | 2.24 | 13.9 |
| 4.5 | 4.68 | 6.01 | 4.20 | 0.03 | 0.06 | 0.89 | 0.16 | 0.32 | 0.15 | 0.01 | 0.02 | -0.12 | 2.228 | 0.047 | 2.15 | 14.3 |
| 4.6 | 4.17 | 6.44 | 4.26 | -0.16 | 0.13 | 0.82 | 0.97 | 0.80 | 0.34 | 0.13 | -0.02 | 0.16 | 2.232 | 0.158 | 7.35 | 14.5 |
| 4.7 | 3.86 | 6.30 | 4.21 | -0.18 | 0.12 | 0.70 | 0.56 | 1.24 | 0.28 | 0.09 | -0.01 | 0.35 | 2.194 | 0.158 | 7.54 | 13.9 |
| 4.8 | 4.04 | 6.72 | 4.32 | -0.29 | 0.14 | 0.67 | 0.28 | 0.89 | 0.15 | 0.10 | 0.04 | 0.21 | 2.244 | 0.097 | 4.73 | 14.4 |
| 4.9 | 4.12 | 5.31 | 4.40 | -0.18 | 0.16 | 0.41 | 0.33 | 1.93 | 0.22 | -0.15 | 0.00 | 0.39 | 2.156 | 0.192 | 9.56 | 13.8 |
| 5.0 | 4.29 | 5.47 | 4.48 | 0.06 | 0.21 | 0.37 | 0.29 | 1.53 | 0.32 | -0.20 | 0.02 | 0.30 | 2.185 | 0.163 | 8.27 | 14.1 |
| 5.1 | 4.48 | 5.91 | 4.59 | -0.10 | 0.10 | 0.62 | 0.43 | 1.48 | 0.36 | 0.08 | 0.14 | 0.20 | 2.241 | 0.169 | 8.76 | 14.8 |
| 5.2 | 4.62 | 6.11 | 4.73 | -0.06 | 0.06 | 0.64 | 0.47 | 1.19 | 0.35 | -0.01 | 0.02 | 0.28 | 2.275 | 0.147 | 7.77 | 15.2 |
| 5.3 | 4.64 | 6.00 | 4.68 | 0.10 | 0.21 | 0.40 | 0.67 | 1.76 | 0.54 | -0.03 | -0.01 | 0.47 | 2.270 | 0.218 | 11.70 | 15.4 |
| 5.4 | 4.57 | 5.79 | 4.74 | -0.07 | 0.15 | 0.49 | 0.86 | 1.58 | 0.54 | 0.12 | 0.03 | 0.26 | 2.254 | 0.221 | 12.08 | 15.2 |
| 5.5 | 4.48 | 6.26 | 4.86 | -0.13 | 0.08 | 0.52 | 1.02 | 1.35 | 0.56 | 0.22 | 0.18 | 0.38 | 2.290 | 0.213 | 11.90 | 15.6 |
| 5.6 | 4.36 | 6.27 | 4.97 | -0.44 | -0.02 | 0.57 | 1.12 | 2.68 | 0.85 | 0.22 | -0.05 | 0.10 | 2.305 | 0.337 | 19.12 | 16.3 |
| 5.7 | 4.42 | 6.37 | 4.89 | -0.29 | 0.19 | 0.56 | 1.13 | 2.12 | 0.95 | 0.13 | -0.13 | 0.45 | 2.307 | 0.304 | 17.56 | 16.2 |
| 5.8 | 4.71 | 6.71 | 4.95 | -0.35 | 0.22 | 0.37 | 1.17 | 2.21 | 1.00 | -0.13 | 0.01 | 0.50 | 2.356 | 0.309 | 18.19 | 16.8 |
| 5.9 | 4.45 | 6.81 | 4.90 | -0.23 | 0.32 | 0.37 | 1.30 | 2.03 | 1.17 | -0.02 | 0.00 | 0.26 | 2.343 | 0.320 | 19.13 | 16.7 |
| 6.0 | 4.48 | 7.19 | 4.89 | -0.27 | 0.30 | 0.31 | 1.22 | 2.65 | 1.15 | -0.14 | 0.17 | 0.24 | 2.376 | 0.352 | 21.39 | 17.2 |
| 6.1 | 4.47 | 6.88 | 4.82 | -0.15 | 0.19 | 0.37 | 1.16 | 3.17 | 0.99 | 0.04 | 0.08 | 0.11 | 2.353 | 0.377 | 23.31 | 17.0 |
| 6.2 | 4.54 | 6.45 | 4.94 | -0.43 | 0.20 | 0.71 | 1.25 | 3.59 | 1.25 | 0.03 | 0.22 | 0.16 | 2.345 | 0.433 | 27.20 | 17.3 |
| 6.3 | 4.64 | 6.55 | 5.12 | -0.31 | 0.02 | 0.74 | 1.62 | 4.17 | 1.37 | -0.25 | 0.15 | 0.11 | 2.385 | 0.500 | 31.92 | 18.3 |
| 6.4 | 4.60 | 6.41 | 5.11 | -0.20 | 0.12 | 0.89 | 1.35 | 3.27 | 1.28 | -0.21 | 0.01 | 0.21 | 2.355 | 0.417 | 27.08 | 17.3 |
| 6.5 | 4.51 | 6.67 | 5.06 | -0.13 | 0.08 | 1.13 | 1.78 | 4.63 | 1.39 | -0.15 | 0.09 | 0.47 | 2.389 | 0.544 | 35.86 | 18.5 |
| 6.6 | 4.76 | 6.13 | 5.32 | -0.02 | 0.16 | 0.98 | 1.83 | 4.63 | 1.53 | -0.05 | 0.11 | 0.82 | 2.390 | 0.557 | 37.28 | 18.8 |
| 6.7 | 4.45 | 6.31 | 5.30 | -0.40 | 0.20 | 1.08 | 1.85 | 4.47 | 1.66 | -0.04 | 0.09 | 0.61 | 2.380 | 0.558 | 37.90 | 18.5 |
| 6.8 | 4.53 | 5.86 | 5.36 | -0.04 | 0.17 | 0.87 | 2.16 | 5.16 | 1.88 | -0.15 | 0.08 | 1.14 | 2.380 | 0.645 | 44.43 | 19.4 |
| 6.9 | 4.56 | 5.91 | 5.55 | -0.17 | 0.05 | 0.97 | 1.88 | 4.13 | 1.67 | -0.15 | 0.00 | 0.95 | 2.373 | 0.539 | 37.72 | 18.4 |
| 7.0 | 4.37 | 5.85 | 5.56 | 0.06 | 0.25 | 0.77 | 2.00 | 5.03 | 2.07 | 0.02 | -0.04 | 1.27 | 2.381 | 0.637 | 45.18 | 19.3 |
| 7.1 | 4.35 | 5.80 | 5.61 | -0.36 | 0.31 | 0.70 | 2.12 | 5.51 | 2.47 | 0.15 | 0.04 | 1.26 | 2.398 | 0.703 | 50.57 | 20.1 |
| 7.2 | 4.40 | 5.64 | 5.75 | -0.25 | 0.47 | 0.49 | 2.33 | 6.10 | 2.89 | -0.10 | 0.15 | 1.65 | 2.423 | 0.779 | 56.81 | 21.1 |
| 7.3 | 4.37 | 5.15 | 5.34 | -0.45 | 0.33 | 0.09 | 2.37 | 6.29 | 3.13 | -0.05 | 0.20 | 1.53 | 2.375 | 0.827 | 61.21 | 21.2 |
| 7.4 | 4.39 | 4.72 | 5.28 | -0.40 | 0.18 | 0.07 | 2.61 | 6.76 | 3.16 | -0.19 | 0.33 | 1.34 | 2.362 | 0.884 | 66.31 | 21.8 |
| 7.5 | 4.13 | 4.36 | 5.13 | -0.42 | 0.22 | 0.04 | 2.45 | 6.84 | 3.35 | -0.39 | 0.24 | 1.35 | 2.317 | 0.909 | 69.13 | 21.5 |
| 7.6 | 4.10 | 3.37 | 4.66 | -0.23 | 0.18 | -0.22 | 2.69 | 7.25 | 3.65 | -0.45 | 0.22 | 1.47 | 2.249 | 1.007 | 77.58 | 22.3 |
| 7.7 | 4.13 | 2.97 | 4.78 | -0.27 | 0.16 | -0.21 | 2.67 | 6.84 | 3.76 | -0.38 | 0.24 | 1.27 | 2.225 | 0.994 | 77.60 | 22.2 |
| 7.8 | 4.19 | 2.33 | 4.59 | -0.16 | 0.25 | -0.45 | 2.78 | 6.74 | 3.73 | -0.30 | 0.23 | 1.29 | 2.176 | 1.015 | 80.22 | 22.5 |
| 7.9 | 3.91 | 1.87 | 4.28 | -0.18 | 0.19 | -0.38 | 3.01 | 6.22 | 3.89 | -0.42 | 0.33 | 1.32 | 2.106 | 1.039 | 83.19 | 22.1 |
| 8.0 | 3.82 | 1.88 | 4.26 | -0.02 | 0.16 | -0.70 | 2.88 | 5.56 | 3.89 | -0.29 | 0.40 | 1.14 | 2.074 | 0.991 | 80.34 | 21.5 |
| 8.1 | 3.94 | 1.98 | 3.91 | -0.34 | 0.14 | -0.84 | 3.02 | 5.82 | 4.16 | -0.22 | 0.17 | 0.95 | 2.086 | 1.038 | 85.22 | 22.2 |
| 8.2 | 3.78 | 1.78 | 4.03 | -0.34 | 0.28 | -0.56 | 3.23 | 5.76 | 4.07 | -0.61 | 0.34 | 0.78 | 2.073 | 1.050 | 87.26 | 22.1 |
| 8.3 | 3.58 | 1.59 | 4.05 | -0.17 | 0.25 | -0.63 | 3.36 | 5.69 | 4.13 | -0.77 | 0.33 | 0.84 | 2.054 | 1.070 | 90.00 | 22.3 |
| 8.4 | 3.45 | 1.42 | 3.60 | 0.09 | 0.24 | -0.66 | 3.48 | 5.67 | 4.67 | -0.57 | 0.48 | 0.80 | 2.029 | 1.136 | 96.70 | 23.1 |
| 8.5 | 3.21 | 1.08 | 3.44 | -0.05 | 0.18 | -0.65 | 3.49 | 5.83 | 4.44 | -0.58 | 0.57 | 1.16 | 1.980 | 1.159 | 99.81 | 23.1 |
| 8.6 | 3.02 | 0.96 | 3.20 | 0.09 | -0.02 | -0.72 | 3.16 | 5.20 | 4.52 | -0.59 | 0.60 | 0.70 | 1.912 | 1.122 | 97.80 | 22.3 |
| 8.7 | 3.00 | 0.77 | 2.74 | 0.39 | -0.23 | -0.66 | 3.40 | 5.36 | 4.50 | -0.60 | 0.59 | 1.04 | 1.884 | 1.173 | 103.44 | 23.0 |
| 8.8 | 2.83 | 0.39 | 2.64 | 0.36 | -0.20 | -1.00 | 3.27 | 5.05 | 4.01 | -0.35 | 0.41 | 0.86 | 1.804 | 1.139 | 101.61 | 22.6 |
| 8.9 | 2.64 | 0.47 | 2.86 | 0.31 | -0.30 | -1.12 | 3.25 | 5.01 | 4.18 | -0.27 | 0.41 | 0.76 | 1.815 | 1.142 | 102.99 | 22.8 |
| 9.0 | 2.94 | 0.37 | 2.67 | 0.25 | -0.13 | -1.14 | 2.87 | 4.50 | 4.02 | -0.10 | 0.32 | 0.49 | 1.772 | 1.071 | 97.67 | 21.7 |
| 9.1 | 2.91 | 0.57 | 2.79 | 0.07 | -0.23 | -0.95 | 2.92 | 4.30 | 3.94 | -0.18 | 0.20 | 0.31 | 1.782 | 1.043 | 96.22 | 20.9 |
| 9.2 | 2.84 | 0.20 | 2.56 | 0.25 | -0.06 | -1.01 | 3.05 | 4.17 | 4.22 | -0.28 | 0.36 | 0.37 | 1.748 | 1.090 | 101.66 | 22.0 |
| 9.3 | 2.85 | 0.18 | 2.41 | 0.32 | -0.19 | -1.02 | 3.00 | 4.12 | 4.14 | -0.22 | 0.22 | 0.15 | 1.729 | 1.086 | 102.34 | 22.0 |
| 9.4 | 2.94 | 0.34 | 2.34 | 0.19 | -0.13 | -1.02 | 2.96 | 3.65 | 3.87 | -0.05 | 0.30 | 0.00 | 1.708 | 1.023 | 97.42 | 20.8 |
| 9.5 | 2.74 | 0.16 | 2.06 | 0.16 | -0.20 | -0.84 | 3.06 | 3.50 | 4.21 | -0.24 | 0.41 | -0.13 | 1.674 | 1.073 | 103.29 | 21.4 |
| 9.6 | 2.66 | 0.26 | 1.86 | 0.15 | -0.31 | -0.79 | 2.96 | 3.53 | 3.93 | -0.23 | 0.26 | -0.05 | 1.646 | 1.056 | 102.71 | 20.8 |
| 9.7 | 2.76 | 0.21 | 1.67 | 0.32 | -0.31 | -0.73 | 3.01 | 3.39 | 3.86 | -0.09 | 0.19 | -0.07 | 1.628 | 1.051 | 103.28 | 20.8 |
| 9.8 | 2.86 | 0.13 | 1.82 | 0.09 | -0.33 | -0.77 | 3.30 | 3.32 | 3.66 | 0.00 | 0.25 | -0.08 | 1.641 | 1.044 | 103.74 | 20.9 |
| 9.9 | 2.64 | 0.31 | 1.93 | 0.18 | -0.27 | -0.56 | 3.28 | 3.09 | 3.63 | -0.15 | 0.13 | -0.15 | 1.633 | 1.020 | 102.31 | 19.8 |
| 10.0 | 2.54 | 0.38 | 1.69 | 0.28 | -0.32 | -0.52 | 3.34 | 2.94 | 3.97 | -0.02 | 0.18 | -0.21 | 1.626 | 1.051 | 106.57 | 20.2 |
| 10.1 | 2.40 | 0.74 | 1.61 | 0.18 | -0.36 | -0.55 | 3.49 | 2.97 | 3.71 | -0.05 | 0.08 | 0.04 | 1.631 | 1.039 | 106.32 | 19.4 |
| 10.2 | 2.18 | 0.68 | 1.65 | 0.22 | -0.36 | -0.53 | 3.55 | 3.27 | 3.87 | 0.01 | 0.06 | -0.16 | 1.639 | 1.087 | 112.41 | 20.4 |
| 10.3 | 2.29 | 0.52 | 1.52 | 0.14 | -0.36 | -0.57 | 3.50 | 3.08 | 3.80 | 0.06 | 0.03 | -0.08 | 1.611 | 1.074 | 112.16 | 20.3 |
| 10.4 | 2.23 | 0.50 | 1.28 | 0.09 | -0.29 | -0.53 | 3.22 | 3.08 | 3.64 | 0.03 | -0.07 | -0.26 | 1.567 | 1.058 | 111.52 | 19.8 |
| 10.5 | 1.95 | 0.45 | 1.18 | 0.04 | -0.29 | -0.28 | 3.35 | 2.88 | 3.57 | -0.05 | -0.05 | -0.23 | 1.528 | 1.068 | 113.69 | 19.6 |
| 10.6 | 2.04 | 0.52 | 1.26 | 0.08 | -0.23 | -0.33 | 3.45 | 2.94 | 3.62 | -0.04 | -0.13 | -0.03 | 1.556 | 1.072 | 115.19 | 19.7 |
| 10.7 | 2.07 | 0.58 | 1.12 | 0.12 | -0.14 | -0.47 | 3.36 | 2.86 | 3.63 | 0.00 | -0.13 | -0.17 | 1.545 | 1.062 | 115.13 | 19.5 |
| 10.8 | 1.71 | 0.40 | 0.64 | 0.05 | -0.10 | -0.34 | 3.42 | 2.86 | 3.41 | 0.02 | -0.16 | -0.25 | 1.461 | 1.104 | 120.90 | 20.4 |
| 10.9 | 1.62 | 0.32 | 0.73 | 0.04 | -0.19 | -0.18 | 3.59 | 2.92 | 3.27 | -0.06 | -0.06 | -0.10 | 1.460 | 1.115 | 123.20 | 20.6 |
| 11.0 | 1.71 | 0.45 | 1.06 | 0.06 | -0.13 | -0.29 | 3.33 | 2.74 | 3.12 | -0.12 | -0.14 | -0.02 | 1.470 | 1.042 | 116.20 | 18.8 |
| 11.1 | 1.52 | 0.46 | 0.73 | 0.18 | -0.01 | -0.32 | 3.34 | 2.68 | 3.16 | -0.08 | -0.12 | -0.13 | 1.431 | 1.069 | 120.30 | 19.4 |
| 11.2 | 1.46 | 0.46 | 0.76 | 0.11 | 0.01 | -0.25 | 3.45 | 2.74 | 3.21 | 0.08 | 0.04 | -0.20 | 1.441 | 1.087 | 123.42 | 19.7 |
| 11.3 | 1.24 | 0.46 | 0.85 | 0.01 | -0.14 | -0.14 | 3.29 | 2.80 | 2.85 | -0.05 | 0.03 | -0.04 | 1.405 | 1.061 | 121.47 | 18.9 |
| 11.4 | 1.20 | 0.31 | 0.81 | 0.05 | -0.14 | -0.20 | 3.19 | 2.73 | 3.19 | -0.06 | -0.03 | 0.04 | 1.398 | 1.086 | 125.46 | 19.7 |
| 11.5 | 1.20 | 0.35 | 0.74 | 0.08 | -0.13 | -0.23 | 3.07 | 2.75 | 3.00 | -0.12 | -0.01 | 0.18 | 1.378 | 1.067 | 124.32 | 19.1 |
| 11.6 | 1.42 | 0.30 | 0.72 | 0.07 | -0.12 | -0.49 | 3.10 | 2.70 | 3.00 | -0.11 | -0.08 | 0.07 | 1.388 | 1.057 | 124.28 | 19.3 |
| 11.7 | 1.04 | 0.15 | 0.42 | 0.13 | -0.07 | -0.45 | 3.14 | 2.54 | 2.95 | -0.08 | -0.12 | -0.22 | 1.316 | 1.093 | 129.64 | 20.6 |
| 11.8 | 0.98 | 0.15 | 0.55 | 0.11 | -0.03 | -0.32 | 2.99 | 2.53 | 2.61 | -0.10 | -0.06 | -0.18 | 1.291 | 1.051 | 125.65 | 19.3 |
| 11.9 | 1.10 | 0.19 | 0.65 | 0.10 | -0.08 | -0.33 | 2.93 | 2.48 | 2.83 | -0.04 | -0.02 | -0.05 | 1.317 | 1.043 | 125.83 | 19.0 |
| 12.0 | 1.18 | 0.18 | 0.59 | 0.17 | -0.09 | -0.38 | 2.83 | 2.44 | 2.66 | -0.19 | -0.11 | -0.09 | 1.298 | 1.018 | 123.81 | 18.5 |
| 12.1 | 1.09 | 0.03 | 0.48 | 0.15 | -0.09 | -0.36 | 2.79 | 2.18 | 2.57 | -0.06 | -0.07 | -0.22 | 1.247 | 1.009 | 123.75 | 18.9 |
| 12.2 | 1.07 | 0.11 | 0.50 | 0.23 | -0.06 | -0.40 | 2.84 | 2.06 | 2.63 | -0.04 | -0.11 | -0.19 | 1.251 | 1.003 | 124.03 | 18.7 |
| 12.3 | 1.30 | 0.37 | 0.45 | 0.20 | 0.03 | -0.40 | 2.83 | 2.09 | 2.56 | 0.03 | -0.06 | -0.25 | 1.284 | 0.971 | 121.06 | 17.6 |
| 12.4 | 1.28 | 0.35 | 0.52 | 0.08 | 0.04 | -0.33 | 2.79 | 2.09 | 2.27 | 0.06 | -0.05 | -0.39 | 1.265 | 0.942 | 118.35 | 16.9 |
| 12.5 | 1.22 | 0.32 | 0.57 | 0.09 | 0.01 | -0.24 | 3.18 | 2.17 | 2.54 | -0.04 | 0.08 | -0.54 | 1.310 | 1.006 | 127.43 | 18.1 |
| 12.6 | 1.06 | 0.32 | 0.43 | 0.12 | -0.08 | -0.12 | 3.15 | 2.09 | 2.24 | 0.02 | -0.02 | -0.36 | 1.258 | 0.991 | 126.55 | 17.7 |
| 12.7 | 0.93 | 0.35 | 0.42 | 0.16 | -0.08 | -0.08 | 3.51 | 2.25 | 2.49 | 0.03 | 0.06 | -0.40 | 1.300 | 1.058 | 136.18 | 19.1 |
| 12.8 | 0.57 | 0.23 | 0.44 | 0.12 | -0.05 | -0.02 | 3.15 | 2.06 | 2.16 | 0.07 | -0.13 | -0.27 | 1.205 | 1.018 | 132.11 | 18.3 |
| 12.9 | 0.31 | 0.08 | 0.39 | 0.11 | -0.03 | 0.01 | 3.16 | 2.02 | 2.24 | 0.03 | 0.02 | -0.25 | 1.172 | 1.055 | 137.97 | 19.6 |
| 13.0 | 0.33 | 0.21 | 0.48 | 0.10 | -0.03 | 0.02 | 2.81 | 1.80 | 1.97 | 0.06 | -0.13 | -0.22 | 1.132 | 0.969 | 127.65 | 17.4 |
| 13.1 | 0.19 | 0.21 | 0.43 | 0.04 | -0.02 | 0.05 | 2.68 | 1.91 | 2.09 | 0.04 | -0.03 | -0.22 | 1.122 | 0.992 | 131.78 | 18.1 |
| 13.2 | 0.34 | 0.26 | 0.47 | 0.08 | -0.02 | 0.03 | 2.54 | 1.80 | 1.95 | 0.03 | -0.01 | -0.13 | 1.113 | 0.941 | 125.89 | 16.7 |
| 13.3 | 0.25 | 0.26 | 0.42 | 0.10 | -0.01 | 0.04 | 2.46 | 1.81 | 1.90 | 0.00 | -0.02 | -0.15 | 1.093 | 0.940 | 126.72 | 16.9 |
| 13.4 | 0.28 | 0.36 | 0.47 | 0.04 | -0.04 | 0.10 | 2.53 | 1.83 | 1.98 | 0.10 | -0.06 | -0.20 | 1.121 | 0.941 | 127.86 | 16.6 |
| 13.5 | 0.25 | 0.26 | 0.67 | 0.04 | 0.02 | 0.09 | 2.36 | 1.85 | 1.82 | 0.03 | -0.03 | -0.09 | 1.105 | 0.910 | 124.50 | 16.0 |
| 13.6 | 0.42 | 0.36 | 0.64 | 0.07 | -0.03 | 0.12 | 2.31 | 1.76 | 1.92 | 0.03 | -0.02 | -0.06 | 1.123 | 0.888 | 122.36 | 15.2 |
| 13.7 | 0.30 | 0.28 | 0.67 | -0.02 | -0.06 | 0.04 | 2.43 | 1.85 | 2.07 | 0.01 | 0.02 | 0.04 | 1.134 | 0.933 | 129.61 | 16.5 |
| 13.8 | 0.14 | 0.26 | 0.60 | 0.03 | -0.02 | 0.04 | 2.34 | 1.67 | 1.92 | -0.05 | -0.03 | -0.01 | 1.081 | 0.913 | 127.76 | 16.3 |
| 13.9 | 0.15 | 0.37 | 0.57 | 0.09 | 0.00 | 0.00 | 2.19 | 1.72 | 1.99 | -0.04 | 0.02 | 0.02 | 1.086 | 0.904 | 127.38 | 16.0 |
| 14.0 | 0.24 | 0.31 | 0.29 | 0.16 | 0.02 | -0.04 | 2.12 | 1.68 | 1.97 | -0.05 | 0.04 | 0.06 | 1.054 | 0.913 | 129.49 | 16.5 |
| 14.1 | 0.31 | 0.41 | 0.45 | 0.13 | -0.05 | -0.06 | 2.10 | 1.74 | 1.84 | 0.04 | 0.00 | 0.05 | 1.077 | 0.878 | 125.48 | 15.3 |
| 14.5 | 0.17 | 0.21 | 0.48 | 0.08 | -0.05 | -0.10 | 1.95 | 1.50 | 1.63 | 0.14 | -0.07 | 0.02 | 1.001 | 0.846 | 124.33 | 15.3 |
| 15.0 | 0.41 | 0.44 | 0.68 | 0.10 | 0.01 | -0.10 | 1.67 | 1.42 | 1.66 | 0.09 | -0.14 | -0.05 | 1.042 | 0.759 | 115.36 | 12.3 |
| 15.5 | 0.35 | 0.42 | 0.47 | -0.12 | 0.00 | -0.13 | 1.50 | 1.23 | 1.48 | 0.15 | -0.04 | -0.04 | 0.970 | 0.724 | 113.77 | 11.9 |
| 16.0 | 0.37 | 0.65 | 0.60 | -0.10 | 0.03 | -0.05 | 1.35 | 1.19 | 1.54 | 0.09 | -0.01 | -0.15 | 1.000 | 0.679 | 110.17 | 10.5 |
| 16.5 | 0.47 | 0.67 | 0.75 | -0.15 | 0.11 | -0.01 | 1.33 | 1.19 | 1.32 | 0.00 | -0.04 | -0.06 | 1.014 | 0.631 | 105.59 | 9.2 |
| 17.0 | 0.43 | 0.75 | 0.67 | -0.13 | 0.08 | 0.08 | 1.28 | 1.29 | 1.31 | 0.00 | -0.05 | -0.12 | 1.014 | 0.639 | 110.02 | 9.4 |
| 17.5 | 0.68 | 0.73 | 0.85 | -0.08 | 0.09 | 0.00 | 1.30 | 1.28 | 1.32 | -0.06 | 0.04 | -0.08 | 1.061 | 0.613 | 108.72 | 8.3 |
| 18.0 | 0.63 | 0.81 | 0.90 | -0.04 | 0.04 | 0.00 | 1.29 | 1.18 | 1.43 | -0.08 | 0.02 | -0.12 | 1.071 | 0.606 | 110.60 | 8.1 |
| 18.5 | 0.73 | 0.79 | 0.77 | -0.07 | 0.10 | -0.01 | 1.39 | 1.32 | 1.48 | -0.04 | 0.05 | -0.06 | 1.086 | 0.643 | 120.60 | 8.9 |
| 19.0 | 0.53 | 0.83 | 0.71 | -0.10 | 0.04 | 0.11 | 1.33 | 1.38 | 1.50 | -0.10 | 0.05 | -0.11 | 1.063 | 0.662 | 127.44 | 9.6 |
| 19.5 | 0.53 | 0.82 | 0.54 | -0.03 | 0.12 | 0.15 | 1.23 | 1.43 | 1.41 | -0.14 | 0.06 | 0.03 | 1.030 | 0.659 | 130.30 | 9.8 |
| 20.0 | 0.51 | 0.65 | 0.55 | 0.03 | 0.01 | 0.10 | 1.20 | 1.41 | 1.42 | -0.10 | 0.11 | 0.06 | 1.008 | 0.665 | 134.85 | 10.0 |
| 20.5 | 0.47 | 0.48 | 0.57 | -0.01 | 0.02 | 0.08 | 1.18 | 1.44 | 1.22 | -0.13 | 0.10 | 0.04 | 0.971 | 0.660 | 137.08 | 10.1 |
| 21.0 | 0.40 | 0.40 | 0.42 | -0.03 | 0.01 | -0.03 | 1.14 | 1.46 | 1.47 | -0.05 | 0.15 | 0.13 | 0.956 | 0.710 | 151.22 | 11.7 |
| 21.5 | 0.43 | 0.47 | 0.39 | -0.03 | -0.05 | 0.00 | 1.03 | 1.33 | 1.32 | -0.11 | 0.06 | 0.09 | 0.930 | 0.658 | 143.49 | 10.5 |
| 22.0 | 0.40 | 0.34 | 0.27 | 0.05 | -0.10 | -0.10 | 0.99 | 1.31 | 1.17 | -0.12 | 0.06 | 0.09 | 0.878 | 0.659 | 146.95 | 11.4 |
| 22.5 | 0.44 | 0.16 | 0.22 | 0.12 | -0.08 | -0.01 | 0.86 | 1.08 | 1.02 | -0.06 | 0.06 | 0.08 | 0.806 | 0.612 | 139.46 | 11.5 |
| 23.0 | 0.42 | 0.26 | 0.31 | 0.06 | -0.07 | -0.03 | 0.89 | 1.05 | 0.92 | -0.02 | 0.03 | 0.01 | 0.819 | 0.582 | 135.68 | 10.3 |
| 23.5 | 0.46 | 0.35 | 0.38 | 0.08 | -0.07 | -0.01 | 0.84 | 0.93 | 0.85 | -0.04 | 0.01 | 0.01 | 0.823 | 0.530 | 126.28 | 8.8 |
| 24.0 | 0.44 | 0.26 | 0.44 | 0.06 | -0.01 | 0.00 | 0.78 | 0.84 | 0.85 | 0.00 | -0.01 | 0.04 | 0.802 | 0.515 | 125.28 | 8.8 |

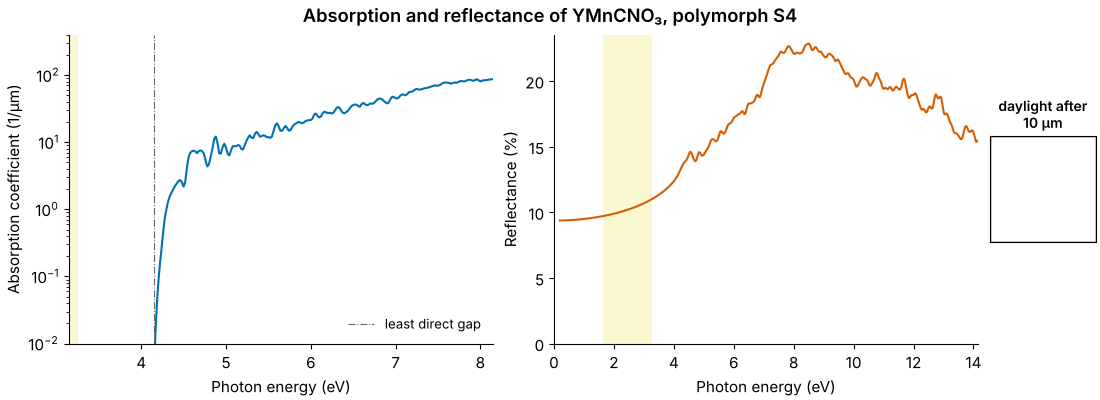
The absorption coefficient of the mean permittivity (left), and the reflectance face on as a mean over polarisations, smoothed by 0.05 eV (middle), moved up by 1.01 eV to HSE06's gap. Yellow marks the visible range. The square is the colour of daylight after 10 µm of the crystal, with no loss to reflection.

Daylight that has passed 10 µm of the crystal has the CIELAB coordinates L* 100, a* 0, b* 0, which is colourless. With no shift it has L* 100, a* 0, b* 0, which is colourless. Daylight and the eye are the CIE's standards, D65 and the observer of 1931. Excitons, which are left out, absorb below the gap, and so could colour it.

These are the most prominent peaks of the mean ε₂ between bands below 14 eV, after smoothing by 0.1 eV. The shares are those of the transitions within 0.25 eV of each, by the shells on which they start and end.

| Energy (eV) | ε₂ | Largest shares |
| --- | --- | --- |
| 8.42 | 4.48 | O p → Mn d 21%, O p → Y d 15% and Mn d → Y d 8% |

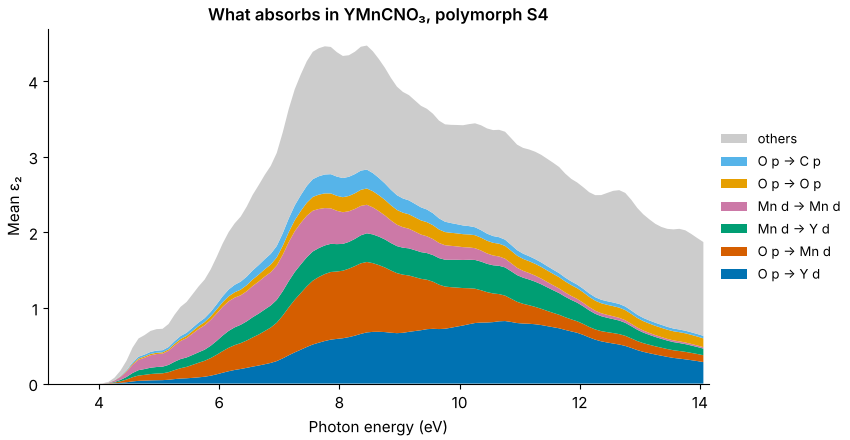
The mean ε₂, moved up by 1.01 eV to HSE06's gap, smoothed by 0.1 eV and split by the shells on which its transitions start and end. The shares are those at the coarser mesh's points, by the states' weights in the atoms' spheres.

#### Energy loss and films

A fast electron loses energy in proportion to −Im(1/ε), which peaks at a plasmon, where ε₁ passes through zero. A peak at which ε₁ stays far from zero comes from transitions between bands, and the main plasmon can lie above the range shown. Local fields, which are left out, move such peaks, and transitions above 30 eV count here only by their static part. The curve is highest near the end of its range, and isn't reliable there, since local fields can damp such a rise strongly and the calculated bands are running out.

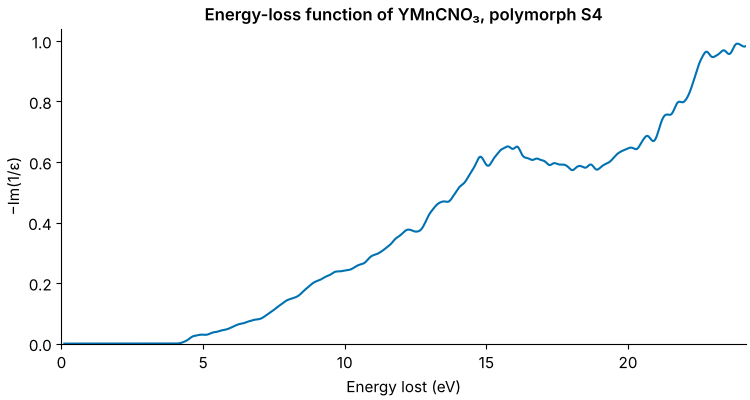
The loss function of the mean permittivity, as fast electrons would see it at small angles, moved up by 1.01 eV to HSE06's gap, smoothed by 0.1 eV.

A free-standing film of thickness d passes the share |(1 − r²) e^(iδ) / (1 − r² e^(2iδ))|² of the light, with r = (√ε − 1)/(√ε + 1) and δ = 2π √ε d/λ. The table gives it in %, for the mean permittivity.

| Wavelength (nm) | 50 nm | 200 nm | 1000 nm |
| --- | --- | --- | --- |
| 193 | 16.2 | 0.2 | 0.0 |
| 248 | 57.5 | 13.4 | 0.0 |
| 355 | 64.3 | 74.8 | 66.6 |
| 405 | 64.8 | 99.0 | 81.9 |
| 486 | 68.3 | 68.4 | 99.9 |
| 589 | 73.4 | 74.9 | 67.2 |
| 656 | 76.5 | 88.9 | 90.3 |
| 1064 | 88.3 | 77.6 | 69.0 |
| 1550 | 93.9 | 68.4 | 69.1 |
| 2500 | 97.5 | 76.7 | 68.5 |

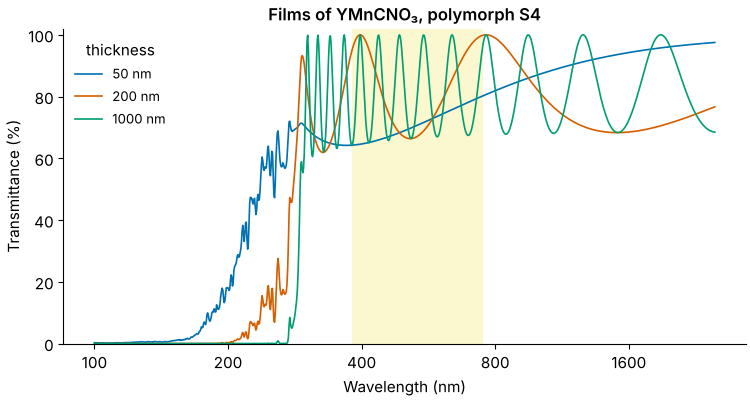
The transmittance of free-standing films of fine grains, with their interference fringes, moved up by 1.01 eV to HSE06's gap. Yellow marks the visible range.

#### Refractive index

Under the gap the principal indices are the roots of the tensor's eigenvalues, and the birefringence is the greatest less the least. The lattice's part, which lowers the index in the infrared, is left out.

| Wavelength (nm) | Least | Middle | Greatest | Mean | Birefringence |
| --- | --- | --- | --- | --- | --- |
| 355 | 1.880 | 1.945 | 2.218 | 2.015 | 0.338 |
| 405 | 1.851 | 1.913 | 2.164 | 1.976 | 0.313 |
| 486 | 1.825 | 1.886 | 2.117 | 1.943 | 0.292 |
| 589 | 1.809 | 1.868 | 2.088 | 1.921 | 0.279 |
| 656 | 1.802 | 1.861 | 2.077 | 1.913 | 0.275 |
| 1064 | 1.787 | 1.844 | 2.049 | 1.893 | 0.263 |
| 1550 | 1.782 | 1.839 | 2.041 | 1.887 | 0.259 |
| 2500 | 1.779 | 1.836 | 2.036 | 1.884 | 0.257 |
| 5000 | 1.778 | 1.835 | 2.034 | 1.882 | 0.256 |

The Abbe number is (n₅₈₉ − 1)/(n₄₈₆ − n₆₅₆) = 0.9215/0.02951 = 31. Infrared phonons and excitons, which are missing, would both lower it.

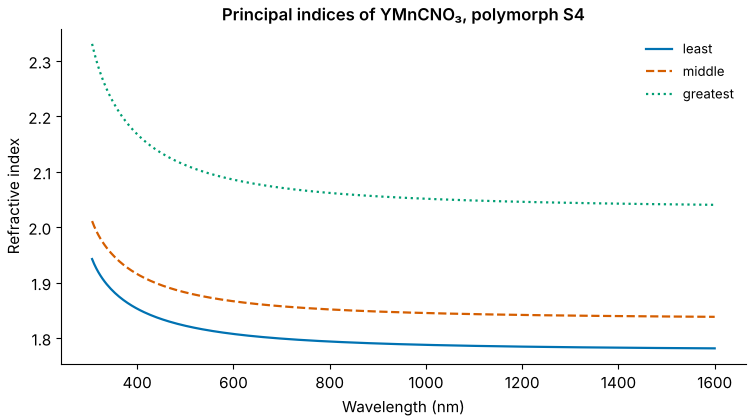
The three principal refractive indices where the crystal doesn't absorb by direct transitions, moved up by 1.01 eV to HSE06's gap. The lattice's part is left out.

Up to 3.11 eV the mean permittivity fits Sellmeier's form n² = 2.1324 + 1.4208 λ²/(λ² − 0.03379), with λ in µm, and misses by 1.8e-04 as a root mean square. From it come the group index, n − λ dn/dλ, and the dispersion of the group velocity, λ³/(2πc²) d²n/dλ². The lattice's part, which turns the dispersion negative in the infrared, is left out.

| Wavelength (nm) | Index | Group index | Dispersion (fs²/mm) |
| --- | --- | --- | --- |
| 405 | 1.980 | 2.215 | 659 |
| 486 | 1.947 | 2.089 | 440 |
| 589 | 1.925 | 2.013 | 312 |
| 656 | 1.917 | 1.985 | 263 |
| 1064 | 1.897 | 1.920 | 139 |
| 1550 | 1.890 | 1.901 | 91 |
| 2500 | 1.887 | 1.891 | 55 |

#### Error bars

Each value was found again from the coarser mesh's spectrum, and with the gap raised by its own error bar. Its error bar is the root of the sum of the two changes' squares. That covers the sampling of the Brillouin zone alone. The last column has each value with r²SCAN+rVV10+U's own gap, and so shows how much it hangs on the functional. Neither covers excitons, local fields or the lattice's motion.

|  | Finer mesh | Coarser mesh | Gap raised by its error bar | ± | With no shift |
| --- | --- | --- | --- | --- | --- |
| Mean electronic permittivity after the shift | 3.553 | 3.566 | 3.538 | 0.020 | 3.854 |
| Least principal permittivity | 3.159 | 3.171 | 3.148 | 0.017 | 3.393 |
| Greatest principal permittivity | 4.136 | 4.149 | 4.116 | 0.024 | 4.545 |
| Mean index at 589 nm | 1.9215 | 1.9251 | 1.9167 | 0.0060 | 2.0223 |
| Birefringence at 589 nm without local fields | 0.2794 | 0.2792 | 0.2772 | 0.0023 | 0.3297 |
| Abbe number | 31.2 | 31.3 | 31.9 | 0.7 | 19.8 |
| Energy at which absorption first reaches 1 per µm (eV) | 4.297 | 4.330 | 4.353 | 0.066 | 3.311 |
| Absorption 0.5 eV above the least direct gap (1/µm) | 7.11 | 4.55 | 7.20 | 2.57 | 5.49 |
| Absorption 1 eV above the least direct gap (1/µm) | 9.02 | 9.30 | 9.18 | 0.33 | 7.39 |
| Reflectance at 589 nm (%) | 9.95 | 10.01 | 9.88 | 0.09 | 11.44 |

The error bar of HSE06's gaps is the 0.0574 eV between its two meshes, and covers the mesh alone.

#### Limits

The least gap is 0.21 eV under the least direct one, and absorption between the two, which needs a phonon, a turned spin or both, is left out.

The shift rests on HSE06. Another hybrid can give another gap, which the error bars don't cover.

Local fields differ between the axes, so they can change the birefringence by far more than its error bar here. A self-consistent response to a field includes them, and this spectrum doesn't.

Transitions within an open shell (d–d or f–f), which are weak but can set a crystal's colour, aren't described by independent electrons. Nor are the multiplets and the pull of a hole left in such a shell, so an edge that starts on one is rough.





Further known sources of error: the limited number of empty bands.

## Carrier masses of YMnCNO3 (S4)

The bands are VASP's, in r²SCAN, with a Hubbard U where the polymorph has one.

The values are those of state S4, which stands for the polymorph.

### The bands

The cell, in Å, is the one relaxed in r²SCAN+rVV10, with 28 atoms. Tensors below are in its Cartesian frame, directions in square brackets are the nearest short multiples of its vectors, within 8°, and k-points are fractions of its reciprocal vectors.

```
    3.5901    -0.0164    -0.0061
   -0.0934     7.5414     0.0295
   -0.2711    -3.4063    12.7177
```

The density was found in r²SCAN+U without spin–orbit coupling, in VASP, with plane waves to 500 eV on a 7×4×2 mesh. rVV10, which serves the forces, is left out. U − J is 1.8 eV on Mn d, as fixed by matching HSE06's moment in this compound. The moments were started opposed, as in the lowest of the calculated orders, and the cell ended with 0.0 μB. That state is kept at every temperature.

VASP printed these iterations, with the energy, its change and the residuals:

```
       N       E                     dE             d eps       ncg     rms          rms(c)
DAV:   1     0.451960422298E+04    0.45196E+04   -0.93424E+04 18224   0.195E+03
DAV:   2     0.574558886612E+03   -0.39450E+04   -0.38205E+04 22128   0.101E+03
DAV:   3    -0.255965465930E+03   -0.83052E+03   -0.76629E+03 28112   0.492E+02
DAV:   4    -0.424256329928E+03   -0.16829E+03   -0.16001E+03 31564   0.292E+02
DAV:   5    -0.451112842157E+03   -0.26857E+02   -0.26149E+02 31608   0.134E+02
DAV:   6    -0.456593945363E+03   -0.54811E+01   -0.53176E+01 31408   0.462E+01    0.842E+01
DAV:   7    -0.356792729349E+03    0.99801E+02   -0.98745E+01 27768   0.984E+01    0.616E+01
DAV:   8    -0.350430192603E+03    0.63625E+01   -0.48527E+01 30232   0.497E+01    0.542E+01
DAV:   9    -0.350703486746E+03   -0.27329E+00   -0.18644E+01 30296   0.305E+01    0.393E+01
DAV:  10    -0.350655499522E+03    0.47987E-01   -0.44440E+00 27936   0.413E+01    0.118E+01
DAV:  11    -0.350851926292E+03   -0.19643E+00   -0.15615E+00 30312   0.786E+00    0.292E+00
DAV:  12    -0.350776988315E+03    0.74938E-01   -0.75548E-01 29552   0.143E+01    0.188E+00
DAV:  13    -0.350773509463E+03    0.34789E-02   -0.14676E-01 29400   0.318E+00    0.994E-01
DAV:  14    -0.350774024404E+03   -0.51494E-03   -0.57302E-02 29560   0.313E+00    0.828E-01
DAV:  15    -0.350773383817E+03    0.64059E-03   -0.10372E-02 28808   0.715E-01    0.485E-01
DAV:  16    -0.350772645553E+03    0.73826E-03   -0.91435E-03 29624   0.134E+00    0.244E-01
DAV:  17    -0.350772858997E+03   -0.21344E-03   -0.25014E-03 25536   0.285E-01    0.152E-01
DAV:  18    -0.350772752705E+03    0.10629E-03   -0.38111E-04 19856   0.234E-01    0.129E-01
DAV:  19    -0.350772703991E+03    0.48715E-04   -0.96415E-04 21216   0.220E-01    0.525E-02
DAV:  20    -0.350772683779E+03    0.20212E-04   -0.47502E-05 12960   0.113E-01    0.492E-02
DAV:  21    -0.350772650283E+03    0.33496E-04   -0.79189E-05 13776   0.139E-01    0.153E-02
DAV:  22    -0.350772654042E+03   -0.37594E-05   -0.42452E-05 12960   0.117E-01
   1 F= -.35077265E+03 E0= -.35077265E+03  d E =-.106245E-33  mag=     0.0000
```

Transport needs the bands' slopes within a few kT of each edge, which a uniform mesh smooths over where a valley is narrow. So the levels were found on a 12×6×4 mesh, and its spacing was then halved, up to three times, wherever a band bends sharply near an edge. That gave 156 distinct k-points, 148 of them on the uniform mesh. 6 valence and 16 conduction levels come within 1.2 eV of the edges, and BoltzTraP2 fitted each by a Fourier series that reaches 94 Å in real space. The density, the levels and the fit took 5574 s on 16 CPUs (Intel Xeon @ 2.80GHz).

These are the levels in eV that VASP returned at those k-points, beginning with the nearest to either edge. V1 is the highest valence level and C1 the lowest conduction level.

| k | V3 | V2 | V1 | C1 | C2 | C3 |
| --- | --- | --- | --- | --- | --- | --- |
| (0.5, 0, 0) | 4.2117 | 4.3189 | 4.3450 | 7.6729 | 7.6770 | 7.7475 |
| (0, 0, 0) | 3.7886 | 4.1166 | 4.1192 | 7.3210 | 7.3458 | 7.8812 |
| (0.5, 0, 0.25) | 4.2132 | 4.3198 | 4.3437 | 7.6308 | 7.6328 | 7.7830 |
| (0.5, 0, 0.5) | 4.2148 | 4.3207 | 4.3424 | 7.6030 | 7.6044 | 7.8022 |
| (0.5, 0.167, 0) | 4.2092 | 4.3110 | 4.3374 | 7.7018 | 7.7031 | 7.8507 |
| (0.5, 0.167, 0.25) | 4.2101 | 4.3128 | 4.3371 | 7.6694 | 7.6703 | 7.8725 |
| (0.5, 0.167, −0.25) | 4.2119 | 4.3097 | 4.3352 | 7.7408 | 7.7415 | 7.7980 |
| (0.5, 0.167, 0.5) | 4.2128 | 4.3116 | 4.3349 | 7.6898 | 7.6910 | 7.8385 |
| (0, 0, 0.125) | 3.7879 | 4.1166 | 4.1190 | 7.3329 | 7.3583 | 7.8654 |
| (0.042, 0, 0) | 3.7999 | 4.1179 | 4.1213 | 7.3359 | 7.3610 | 7.8819 |
| (0.417, 0, 0) | 4.1896 | 4.3010 | 4.3262 | 7.7000 | 7.7006 | 7.7496 |
| (0.417, 0.167, 0) | 4.1827 | 4.2997 | 4.3252 | 7.7412 | 7.7428 | 7.8707 |
| (0, 0.083, 0) | 3.7947 | 4.1255 | 4.1279 | 7.3408 | 7.3671 | 7.8751 |
| (0.417, 0, 0.25) | 4.1911 | 4.3025 | 4.3250 | 7.6580 | 7.6580 | 7.7727 |
| (0.417, 0.167, 0.25) | 4.1831 | 4.3018 | 4.3248 | 7.7099 | 7.7107 | 7.8849 |
| (0.417, 0, −0.25) | 4.1905 | 4.3001 | 4.3241 | 7.6560 | 7.6582 | 7.7966 |
| (0.417, 0, 0.5) | 4.1921 | 4.3016 | 4.3229 | 7.6309 | 7.6321 | 7.8025 |
| (0, 0.083, −0.125) | 3.7950 | 4.1244 | 4.1265 | 7.3433 | 7.3695 | 7.8922 |
| (0.5, 0.333, 0) | 4.2042 | 4.2947 | 4.3218 | 7.8118 | 7.8141 | 7.9831 |
| (0.5, 0.333, 0.25) | 4.2054 | 4.2953 | 4.3217 | 7.8185 | 7.8188 | 7.9546 |
| (0.417, 0.167, −0.25) | 4.1863 | 4.2954 | 4.3208 | 7.7691 | 7.7740 | 7.8462 |
| (0.042, 0, −0.125) | 3.7991 | 4.1179 | 4.1212 | 7.3452 | 7.3707 | 7.8627 |
| (0.417, −0.167, 0) | 4.1952 | 4.2953 | 4.3206 | 7.6896 | 7.6899 | 7.8078 |
| (0.417, 0.167, 0.5) | 4.1867 | 4.2976 | 4.3205 | 7.7271 | 7.7291 | 7.8727 |
| (0.417, −0.167, −0.25) | 4.1952 | 4.2961 | 4.3202 | 7.6622 | 7.6641 | 7.8256 |
| (0.5, 0.333, −0.25) | 4.2067 | 4.2925 | 4.3200 | 7.8392 | 7.8427 | 7.9726 |
| (0.5, 0.333, 0.5) | 4.2079 | 4.2933 | 4.3199 | 7.8549 | 7.8554 | 7.9286 |
| (0.417, 0.333, 0) | 4.1813 | 4.2928 | 4.3185 | 7.8307 | 7.8335 | 7.9835 |
| (0.417, −0.167, 0.25) | 4.1983 | 4.2945 | 4.3181 | 7.7028 | 7.7044 | 7.7820 |
| (0.417, −0.167, 0.5) | 4.1983 | 4.2953 | 4.3177 | 7.6705 | 7.6727 | 7.8054 |
| (0.417, 0.333, 0.25) | 4.1826 | 4.2924 | 4.3174 | 7.8302 | 7.8316 | 7.9759 |
| (0.042, −0.083, 0) | 3.8043 | 4.1288 | 4.1314 | 7.3517 | 7.3785 | 7.8687 |
| (0.417, 0.333, −0.25) | 4.1857 | 4.2875 | 4.3140 | 7.8518 | 7.8570 | 7.9938 |
| (0.5, 0.5, 0) | 4.2020 | 4.2862 | 4.3139 | 7.8856 | 7.8866 | 8.0100 |
| (0.5, 0.5, 0.25) | 4.2035 | 4.2852 | 4.3132 | 7.8944 | 7.8946 | 8.0171 |
| (0.417, −0.333, 0) | 4.1946 | 4.2869 | 4.3130 | 7.7823 | 7.7843 | 7.8666 |
| (0.417, −0.333, −0.25) | 4.1953 | 4.2872 | 4.3128 | 7.7776 | 7.7833 | 7.8614 |
| (0.417, 0.333, 0.5) | 4.1871 | 4.2870 | 4.3127 | 7.8528 | 7.8564 | 7.9790 |
| (0.5, 0.5, 0.5) | 4.2050 | 4.2842 | 4.3124 | 7.9028 | 7.9037 | 8.0395 |
| (0.417, 0.5, 0) | 4.1876 | 4.2858 | 4.3121 | 7.8645 | 7.8653 | 7.9381 |
| (0.417, −0.333, 0.25) | 4.1977 | 4.2843 | 4.3100 | 7.7852 | 7.7895 | 7.8857 |
| (0.042, −0.083, 0.125) | 3.8050 | 4.1276 | 4.1300 | 7.3561 | 7.3832 | 7.8887 |
| (0.417, 0.5, −0.25) | 4.1900 | 4.2834 | 4.3097 | 7.8680 | 7.8717 | 7.9416 |
| (0.417, −0.333, 0.5) | 4.1984 | 4.2846 | 4.3097 | 7.7804 | 7.7886 | 7.8798 |
| (0.417, 0.5, 0.25) | 4.1900 | 4.2829 | 4.3095 | 7.8604 | 7.8620 | 7.9595 |
| (0.042, 0.083, −0.125) | 3.8077 | 4.1239 | 4.1273 | 7.3587 | 7.3846 | 7.8964 |
| (0.417, 0.5, 0.5) | 4.1925 | 4.2803 | 4.3071 | 7.8632 | 7.8689 | 7.9648 |
| (0, 0, 0.25) | 3.7862 | 4.1163 | 4.1184 | 7.3636 | 7.3909 | 7.8337 |
| (0.333, 0.5, 0) | 4.1522 | 4.2761 | 4.2986 | 7.7863 | 7.7977 | 7.9025 |
| (0.333, 0.5, −0.25) | 4.1522 | 4.2758 | 4.2972 | 7.7852 | 7.7998 | 7.9054 |
| (0.333, 0.333, 0) | 4.1365 | 4.2741 | 4.2968 | 7.8103 | 7.8198 | 7.9503 |
| (0.333, 0.5, 0.25) | 4.1550 | 4.2708 | 4.2943 | 7.7855 | 7.7946 | 7.9101 |
| (0.333, 0.333, 0.25) | 4.1388 | 4.2698 | 4.2932 | 7.8054 | 7.8137 | 7.9592 |
| (0.333, 0.5, 0.5) | 4.1552 | 4.2706 | 4.2930 | 7.7846 | 7.7966 | 7.9128 |
| (0.333, 0.333, −0.25) | 4.1398 | 4.2693 | 4.2923 | 7.8229 | 7.8329 | 7.9525 |
| (0.333, −0.333, −0.25) | 4.1544 | 4.2705 | 4.2913 | 7.7148 | 7.7299 | 7.8233 |
| (0.333, −0.333, 0) | 4.1559 | 4.2689 | 4.2909 | 7.7368 | 7.7459 | 7.7932 |
| (0.333, 0.333, 0.5) | 4.1422 | 4.2648 | 4.2885 | 7.8177 | 7.8263 | 7.9600 |
| (0.083, 0, 0) | 3.8315 | 4.1222 | 4.1277 | 7.3775 | 7.4032 | 7.8869 |
| (0.333, −0.333, 0.5) | 4.1568 | 4.2676 | 4.2879 | 7.6998 | 7.7132 | 7.8715 |
| (0.333, −0.333, 0.25) | 4.1585 | 4.2660 | 4.2875 | 7.7126 | 7.7222 | 7.8446 |
| (0.333, 0.167, 0) | 4.1248 | 4.2624 | 4.2855 | 7.7682 | 7.7731 | 7.8950 |
| (0.333, 0.167, 0.25) | 4.1253 | 4.2619 | 4.2838 | 7.7495 | 7.7545 | 7.8957 |
| (0.333, −0.167, 0) | 4.1439 | 4.2587 | 4.2803 | 7.6904 | 7.6912 | 7.7542 |
| (0.333, 0.167, −0.25) | 4.1282 | 4.2562 | 4.2799 | 7.7891 | 7.7957 | 7.8819 |
| (0.333, −0.167, −0.25) | 4.1426 | 4.2590 | 4.2799 | 7.6861 | 7.6959 | 7.7477 |
| (0.25, 0.5, −0.25) | 4.0911 | 4.2634 | 4.2784 | 7.7044 | 7.7305 | 7.9291 |
| (0.333, 0.167, 0.5) | 4.1289 | 4.2559 | 4.2782 | 7.7658 | 7.7719 | 7.8865 |
| (0.333, −0.167, 0.25) | 4.1463 | 4.2583 | 4.2782 | 7.6562 | 7.6617 | 7.8270 |
| (0.333, −0.167, 0.5) | 4.1449 | 4.2586 | 4.2778 | 7.6523 | 7.6613 | 7.8153 |
| (0.333, 0, 0) | 4.1284 | 4.2540 | 4.2764 | 7.7125 | 7.7127 | 7.7920 |
| (0.25, 0.5, 0) | 4.0943 | 4.2597 | 4.2758 | 7.7034 | 7.7290 | 7.9279 |
| (0.25, 0.5, 0.5) | 4.0930 | 4.2595 | 4.2758 | 7.7010 | 7.7259 | 7.9455 |
| (0.333, 0, 0.25) | 4.1293 | 4.2553 | 4.2755 | 7.6807 | 7.6838 | 7.8197 |
| (0.333, 0, −0.25) | 4.1288 | 4.2513 | 4.2734 | 7.7287 | 7.7332 | 7.7622 |
| (0.25, 0.5, 0.25) | 4.0963 | 4.2556 | 4.2732 | 7.7000 | 7.7244 | 7.9438 |
| (0.333, 0, 0.5) | 4.1298 | 4.2526 | 4.2724 | 7.6843 | 7.6896 | 7.8045 |
| (0, 0.167, 0) | 3.8098 | 4.1506 | 4.1524 | 7.3940 | 7.4248 | 7.8726 |
| (0.167, 0.5, −0.25) | 4.0050 | 4.2547 | 4.2637 | 7.6447 | 7.6858 | 7.9853 |
| (0, 0.167, −0.25) | 3.8113 | 4.1466 | 4.1475 | 7.4027 | 7.4333 | 7.9146 |
| (0.25, −0.333, −0.25) | 4.0850 | 4.2493 | 4.2630 | 7.6414 | 7.6682 | 7.8554 |
| (0.167, 0.5, 0) | 4.0026 | 4.2533 | 4.2626 | 7.6424 | 7.6834 | 7.9747 |
| (0.25, −0.333, 0.5) | 4.0858 | 4.2486 | 4.2624 | 7.6300 | 7.6546 | 7.9118 |
| (0, 0.5, 0) | 3.8592 | 4.2617 | 4.2621 | 7.5812 | 7.6350 | 7.9789 |
| (0.25, 0.333, 0) | 4.0739 | 4.2433 | 4.2616 | 7.7426 | 7.7654 | 7.9515 |
| (0.25, 0.333, −0.25) | 4.0739 | 4.2434 | 4.2616 | 7.7487 | 7.7705 | 7.9513 |
| (0.083, 0.5, 0) | 3.9024 | 4.2580 | 4.2612 | 7.5993 | 7.6504 | 7.9984 |
| (0.167, 0.5, 0.5) | 4.0087 | 4.2517 | 4.2611 | 7.6431 | 7.6838 | 8.0043 |
| (0.25, −0.333, 0) | 4.0892 | 4.2462 | 4.2611 | 7.6423 | 7.6679 | 7.8383 |
| (0.25, −0.333, 0.25) | 4.0900 | 4.2455 | 4.2604 | 7.6306 | 7.6542 | 7.8826 |
| (0.167, 0.5, 0.25) | 4.0063 | 4.2503 | 4.2600 | 7.6406 | 7.6813 | 7.9919 |
| (0.25, 0.333, 0.25) | 4.0758 | 4.2375 | 4.2574 | 7.7394 | 7.7615 | 7.9732 |
| (0.25, 0.333, 0.5) | 4.0758 | 4.2377 | 4.2574 | 7.7453 | 7.7666 | 7.9725 |
| (0.083, 0, −0.25) | 3.8302 | 4.1225 | 4.1277 | 7.4090 | 7.4367 | 7.8414 |
| (0.083, 0.5, −0.25) | 3.9116 | 4.2531 | 4.2562 | 7.6041 | 7.6552 | 8.0112 |
| (0.083, 0.5, 0.25) | 3.9073 | 4.2529 | 4.2552 | 7.6013 | 7.6525 | 7.9900 |
| (0, 0.5, 0.25) | 3.8662 | 4.2536 | 4.2543 | 7.5861 | 7.6400 | 7.9660 |
| (0, 0, 0.5) | 3.7838 | 4.1162 | 4.1176 | 7.4142 | 7.4458 | 7.7893 |
| (0.083, 0.5, 0.5) | 3.9167 | 4.2477 | 4.2497 | 7.6063 | 7.6574 | 8.0002 |
| (0.083, 0, 0.25) | 3.8310 | 4.1222 | 4.1273 | 7.4178 | 7.4472 | 7.8673 |
| (0, 0.5, 0.5) | 3.8734 | 4.2447 | 4.2465 | 7.5914 | 7.6453 | 7.9577 |
| (0.167, −0.333, −0.25) | 3.9860 | 4.2351 | 4.2421 | 7.5834 | 7.6233 | 7.9103 |
| (0.167, −0.333, 0) | 3.9888 | 4.2331 | 4.2403 | 7.5766 | 7.6158 | 7.8900 |
| (0.167, −0.333, 0.5) | 3.9916 | 4.2330 | 4.2401 | 7.5766 | 7.6146 | 7.9776 |
| (0.083, −0.167, 0) | 3.8487 | 4.1608 | 4.1639 | 7.4266 | 7.4589 | 7.8648 |
| (0.167, −0.333, 0.25) | 3.9943 | 4.2308 | 4.2382 | 7.5702 | 7.6077 | 7.9342 |
| (0.167, 0.333, 0) | 3.9864 | 4.2212 | 4.2338 | 7.6555 | 7.6917 | 7.9856 |
| (0.167, 0.333, −0.25) | 3.9901 | 4.2213 | 4.2338 | 7.6569 | 7.6921 | 7.9867 |
| (0.167, 0.333, 0.25) | 3.9841 | 4.2186 | 4.2316 | 7.6567 | 7.6931 | 8.0102 |
| (0.167, 0.333, 0.5) | 3.9878 | 4.2186 | 4.2315 | 7.6582 | 7.6938 | 8.0109 |
| (0.083, −0.333, −0.25) | 3.8833 | 4.2290 | 4.2307 | 7.5482 | 7.5956 | 7.9464 |
| (0.083, −0.333, 0) | 3.8831 | 4.2288 | 4.2305 | 7.5341 | 7.5804 | 7.9155 |
| (0.25, −0.167, 0.5) | 4.0598 | 4.2164 | 4.2304 | 7.6002 | 7.6227 | 7.8787 |
| (0.25, −0.167, 0.25) | 4.0624 | 4.2155 | 4.2302 | 7.5894 | 7.6090 | 7.8905 |
| (0.25, −0.167, −0.25) | 4.0592 | 4.2153 | 4.2301 | 7.6182 | 7.6434 | 7.7956 |
| (0.25, 0.167, 0) | 4.0464 | 4.2105 | 4.2299 | 7.6995 | 7.7177 | 7.9556 |
| (0.25, −0.167, 0) | 4.0619 | 4.2144 | 4.2299 | 7.6041 | 7.6244 | 7.8122 |
| (0.083, −0.167, 0.25) | 3.8530 | 4.1578 | 4.1603 | 7.4368 | 7.4696 | 7.9154 |
| (0.25, 0.167, 0.25) | 4.0471 | 4.2077 | 4.2272 | 7.7005 | 7.7205 | 7.9498 |
| (0.25, 0.167, −0.25) | 4.0473 | 4.2071 | 4.2270 | 7.7087 | 7.7267 | 7.9527 |
| (0, 0.333, 0) | 3.8445 | 4.2237 | 4.2243 | 7.5263 | 7.5723 | 7.9217 |
| (0.25, 0.167, 0.5) | 4.0481 | 4.2042 | 4.2243 | 7.7096 | 7.7299 | 7.9459 |
| (0, 0.167, 0.25) | 3.8032 | 4.1537 | 4.1551 | 7.4418 | 7.4771 | 7.8393 |
| (0, 0.333, 0.25) | 3.8406 | 4.2239 | 4.2240 | 7.5426 | 7.5901 | 7.9456 |
| (0.083, 0.333, 0) | 3.8915 | 4.2175 | 4.2233 | 7.5739 | 7.6176 | 7.9752 |
| (0.083, −0.333, 0.5) | 3.8937 | 4.2219 | 4.2228 | 7.5466 | 7.5924 | 7.9841 |
| (0.083, 0.333, 0.25) | 3.8850 | 4.2177 | 4.2227 | 7.5825 | 7.6268 | 7.9945 |
| (0.083, −0.333, 0.25) | 3.8933 | 4.2217 | 4.2225 | 7.5330 | 7.5777 | 7.9412 |
| (0.083, 0.333, −0.25) | 3.9004 | 4.2116 | 4.2167 | 7.5719 | 7.6141 | 7.9778 |
| (0.083, 0.333, 0.5) | 3.8938 | 4.2119 | 4.2162 | 7.5808 | 7.6239 | 7.9957 |
| (0, 0.167, 0.5) | 3.8043 | 4.1498 | 4.1502 | 7.4504 | 7.4852 | 7.8698 |
| (0, 0.333, 0.5) | 3.8498 | 4.2132 | 4.2143 | 7.5416 | 7.5879 | 7.9505 |
| (0, 0.333, −0.25) | 3.8538 | 4.2135 | 4.2140 | 7.5253 | 7.5701 | 7.9281 |
| (0.25, 0, 0) | 4.0392 | 4.1950 | 4.2129 | 7.6269 | 7.6446 | 7.8954 |
| (0.25, 0, 0.25) | 4.0398 | 4.1960 | 4.2129 | 7.6237 | 7.6426 | 7.9441 |
| (0.25, 0, 0.5) | 4.0395 | 4.1938 | 4.2107 | 7.6423 | 7.6645 | 7.8794 |
| (0.25, 0, −0.25) | 4.0388 | 4.1928 | 4.2106 | 7.6478 | 7.6693 | 7.8457 |
| (0.083, 0, 0.5) | 3.8297 | 4.1225 | 4.1273 | 7.4554 | 7.4885 | 7.8175 |
| (0.083, 0.167, 0) | 3.8568 | 4.1488 | 4.1554 | 7.4560 | 7.4865 | 7.9205 |
| (0.083, 0.167, −0.25) | 3.8567 | 4.1468 | 4.1527 | 7.4562 | 7.4855 | 7.9386 |
| (0.083, −0.167, −0.25) | 3.8454 | 4.1640 | 4.1668 | 7.4650 | 7.5020 | 7.8389 |
| (0.083, −0.167, 0.5) | 3.8495 | 4.1610 | 4.1633 | 7.4750 | 7.5123 | 7.8866 |
| (0.167, −0.167, −0.25) | 3.9505 | 4.1822 | 4.1905 | 7.5352 | 7.5708 | 7.8419 |
| (0.167, −0.167, 0.5) | 3.9529 | 4.1823 | 4.1904 | 7.5329 | 7.5673 | 7.9126 |
| (0.167, −0.167, 0) | 3.9543 | 4.1798 | 4.1884 | 7.5112 | 7.5421 | 7.8593 |
| (0.167, −0.167, 0.25) | 3.9568 | 4.1799 | 4.1883 | 7.5106 | 7.5412 | 7.9232 |
| (0.167, 0.167, 0) | 3.9520 | 4.1670 | 4.1808 | 7.5782 | 7.6064 | 7.9639 |
| (0.167, 0.167, −0.25) | 3.9516 | 4.1664 | 4.1802 | 7.5790 | 7.6061 | 7.9632 |
| (0.167, 0.167, 0.25) | 3.9492 | 4.1657 | 4.1797 | 7.5976 | 7.6295 | 7.9551 |
| (0.167, 0.167, 0.5) | 3.9487 | 4.1651 | 4.1791 | 7.5987 | 7.6294 | 7.9513 |
| (0.083, 0.167, 0.5) | 3.8491 | 4.1485 | 4.1542 | 7.4952 | 7.5285 | 7.9024 |
| (0.083, 0.167, 0.25) | 3.8493 | 4.1504 | 4.1568 | 7.4957 | 7.5306 | 7.8890 |
| (0.167, 0, 0) | 3.9327 | 4.1463 | 4.1581 | 7.5033 | 7.5295 | 7.9120 |
| (0.167, 0, 0.25) | 3.9333 | 4.1471 | 4.1586 | 7.5239 | 7.5533 | 7.9280 |
| (0.167, 0, 0.5) | 3.9321 | 4.1470 | 4.1584 | 7.5486 | 7.5818 | 7.8786 |
| (0.167, 0, −0.25) | 3.9315 | 4.1462 | 4.1579 | 7.5258 | 7.5545 | 7.8696 |

BoltzTraP2 returned 4.3450 eV for the valence band's top and 7.3210 eV for the conduction band's bottom. Their difference is a gap of 2.976 eV, against 1.302 eV in the run that relaxed the cell, which had rVV10 and other settings, and no Hubbard term. The gap is left as it is, with no hybrid's correction.

A series can swing between its points, so 40 further k-points beside the edges were calculated and kept out of the fit:

| k | V1 calculated | V1 fitted | C1 calculated | C1 fitted |
| --- | --- | --- | --- | --- |
| (0.002, −0.012, −0.011) | 4.1195 | 4.1194 | 7.3216 | 7.3216 |
| (−0.013, −0.009, 0.028) | 4.1194 | 4.1194 | 7.3230 | 7.3230 |
| (−0.008, 0.032, −0.071) | 4.1204 | 4.1204 | 7.3264 | 7.3264 |
| (−0.034, 0.059, 0.057) | 4.1262 | 4.1262 | 7.3434 | 7.3434 |
| (0.002, −0.012, 0.239) | 4.1184 | 4.1184 | 7.3590 | 7.3591 |
| (−0.013, −0.009, 0.278) | 4.1184 | 4.1184 | 7.3707 | 7.3709 |
| (−0.008, 0.032, 0.179) | 4.1208 | 4.1208 | 7.3515 | 7.3517 |
| (−0.034, 0.059, 0.307) | 4.1262 | 4.1263 | 7.4013 | 7.4012 |
| (0.002, 0.155, −0.011) | 4.1477 | 4.1477 | 7.3843 | 7.3842 |
| (−0.013, 0.158, 0.028) | 4.1509 | 4.1508 | 7.3900 | 7.3902 |
| (−0.008, 0.199, −0.071) | 4.1635 | 4.1636 | 7.4134 | 7.4133 |
| (−0.034, 0.226, 0.057) | 4.1815 | 4.1815 | 7.4493 | 7.4495 |
| (0.002, 0.155, −0.261) | 4.1434 | 4.1434 | 7.3978 | 7.3980 |
| (−0.013, 0.158, −0.222) | 4.1458 | 4.1458 | 7.3933 | 7.3932 |
| (−0.008, 0.199, −0.321) | 4.1591 | 4.1592 | 7.4346 | 7.4348 |
| (−0.034, 0.226, −0.193) | 4.1738 | 4.1739 | 7.4404 | 7.4400 |
| (0.086, −0.012, −0.011) | 4.1288 | 4.1288 | 7.3796 | 7.3798 |
| (0.07, −0.009, 0.028) | 4.1254 | 4.1254 | 7.3626 | 7.3626 |
| (0.075, 0.032, −0.071) | 4.1262 | 4.1262 | 7.3726 | 7.3725 |
| (0.049, 0.059, 0.057) | 4.1254 | 4.1254 | 7.3605 | 7.3607 |
| (−0.498, −0.012, −0.011) | 4.3450 | 4.3449 | 7.6724 | 7.6727 |
| (0.487, −0.009, 0.028) | 4.3445 | 4.3444 | 7.6735 | 7.6734 |
| (0.492, 0.032, −0.071) | 4.3443 | 4.3443 | 7.6754 | 7.6752 |
| (0.466, 0.059, 0.057) | 4.3414 | 4.3414 | 7.6733 | 7.6760 |
| (−0.498, −0.012, 0.239) | 4.3436 | 4.3436 | 7.6367 | 7.6373 |
| (0.487, −0.009, 0.278) | 4.3429 | 4.3429 | 7.6287 | 7.6295 |
| (0.492, 0.032, 0.179) | 4.3441 | 4.3441 | 7.6401 | 7.6413 |
| (0.466, 0.059, 0.307) | 4.3399 | 4.3399 | 7.6271 | 7.6270 |
| (−0.498, −0.012, 0.489) | 4.3424 | 4.3423 | 7.6038 | 7.6037 |
| (0.487, −0.009, −0.472) | 4.3419 | 4.3419 | 7.6038 | 7.6032 |
| (0.492, 0.032, 0.429) | 4.3422 | 4.3422 | 7.6068 | 7.6062 |
| (0.466, 0.059, −0.443) | 4.3383 | 4.3383 | 7.6282 | 7.6273 |
| (−0.498, 0.155, −0.011) | 4.3382 | 4.3382 | 7.6981 | 7.6986 |
| (0.487, 0.158, 0.028) | 4.3383 | 4.3383 | 7.6970 | 7.6969 |
| (0.492, 0.199, −0.071) | 4.3342 | 4.3342 | 7.7351 | 7.7365 |
| (0.466, 0.226, 0.057) | 4.3319 | 4.3318 | 7.7410 | 7.7398 |
| (−0.498, 0.155, 0.239) | 4.3380 | 4.3380 | 7.6614 | 7.6610 |
| (0.487, 0.158, 0.278) | 4.3375 | 4.3376 | 7.6671 | 7.6672 |
| (0.492, 0.199, 0.179) | 4.3350 | 4.3350 | 7.6985 | 7.6985 |
| (0.466, 0.226, 0.307) | 4.3307 | 4.3306 | 7.7340 | 7.7342 |

Over all the bands, weighted by how near each level is to its edge, the root mean square miss is 0.2 meV. The series doesn't overshoot the calculated edges.

### Valleys and band edges

A valley is a minimum of a band's distance from the gap. Minima with a barrier of under 15 meV between them count as one valley, which is placed at a point of symmetry if it holds one, and its depth is that of its lowest point. These lie within 0.3 eV of their edge. Copies are those that symmetry makes, less any that are joined in that way, and more copies or bands hold more carriers at the same energy. Each band here holds one electron to a cell, since the two spins are counted apart.

| Carriers | k | Depth (eV) | Copies | Bands |
| --- | --- | --- | --- | --- |
| holes | (0.5, 0, 0) | 0.000 | 1 | 1 |
| holes | (0.5, 0, 0.5) | 0.024 | 1 | 1 |
| holes | (0.5, 0, 0.5) | 0.130 | 1 | 1 |
| holes | (0.5, 0, 0) | 0.142 | 1 | 1 |
| electrons | (0, 0, 0) | 0.000 | 1 | 1 |
| electrons | (0, 0, 0) | 0.025 | 1 | 1 |
| electrons | (0.5, 0, 0.5) | 0.282 | 1 | 2 |

The highest valence band is 0.23 eV wide among the calculated points, and the lowest conduction band 0.58 eV.

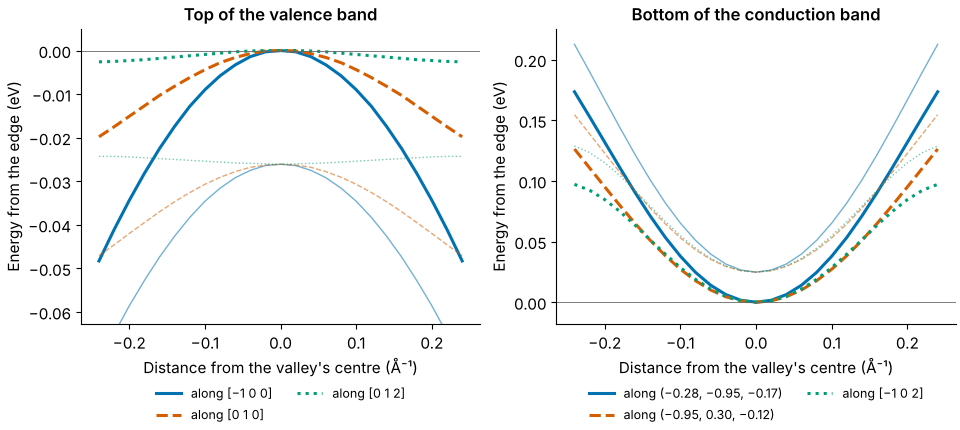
The interpolated bands of YMnCNO3 (S4) near each edge, in r²SCAN+U, along the three principal axes of that side's conductivity. Thick lines are the band at the edge, and thin ones any of the next three that come into view. The two panels have their own scales.

The band at the holes' edge, in eV from that edge, through k = (0.5, 0, 0):

| Distance (Å⁻¹) | Along [−1 0 0] | Along [0 1 0] | Along [0 1 2] |
| --- | --- | --- | --- |
| −0.24 | −0.0483 | −0.0198 | −0.0026 |
| −0.22 | −0.0411 | −0.0175 | −0.0025 |
| −0.20 | −0.0344 | −0.0151 | −0.0023 |
| −0.18 | −0.0282 | −0.0127 | −0.0021 |
| −0.16 | −0.0225 | −0.0103 | −0.0018 |
| −0.14 | −0.0174 | −0.0082 | −0.0015 |
| −0.12 | −0.0128 | −0.0062 | −0.0012 |
| −0.10 | −0.0090 | −0.0044 | −0.0009 |
| −0.08 | −0.0058 | −0.0028 | −0.0006 |
| −0.06 | −0.0033 | −0.0016 | −0.0003 |
| −0.04 | −0.0014 | −0.0007 | −0.0001 |
| −0.02 | −0.0003 | −0.0001 | 0.0000 |
| 0.00 | 0.0000 | 0.0000 | 0.0000 |
| 0.02 | −0.0003 | −0.0001 | 0.0000 |
| 0.04 | −0.0014 | −0.0007 | −0.0001 |
| 0.06 | −0.0033 | −0.0016 | −0.0003 |
| 0.08 | −0.0058 | −0.0028 | −0.0006 |
| 0.10 | −0.0090 | −0.0044 | −0.0009 |
| 0.12 | −0.0128 | −0.0062 | −0.0012 |
| 0.14 | −0.0174 | −0.0082 | −0.0015 |
| 0.16 | −0.0225 | −0.0103 | −0.0018 |
| 0.18 | −0.0282 | −0.0127 | −0.0021 |
| 0.20 | −0.0344 | −0.0151 | −0.0023 |
| 0.22 | −0.0411 | −0.0175 | −0.0025 |
| 0.24 | −0.0483 | −0.0198 | −0.0026 |

Its rise is its mean move away from the gap at ±0.04 Å⁻¹, and a parabola has m/mₑ = 3.81 eV Å² × k² over that rise. These masses are the fitted series' at this one point, and the next section's average over all the warm carriers.

| Along | Rise (meV) | Mass (mₑ) |
| --- | --- | --- |
| [−1 0 0] | 1.40 | 4.4 |
| [0 1 0] | 0.70 | 8.7 |
| [0 1 2] | 0.10 | flat |

The band at the electrons' edge, in eV from that edge, through k = (0, 0, 0):

| Distance (Å⁻¹) | Along (−0.28, −0.95, −0.17) | Along (−0.95, 0.30, −0.12) | Along [−1 0 2] |
| --- | --- | --- | --- |
| −0.24 | 0.1735 | 0.1263 | 0.0972 |
| −0.22 | 0.1529 | 0.1107 | 0.0923 |
| −0.20 | 0.1319 | 0.0951 | 0.0846 |
| −0.18 | 0.1109 | 0.0798 | 0.0748 |
| −0.16 | 0.0905 | 0.0650 | 0.0635 |
| −0.14 | 0.0712 | 0.0511 | 0.0515 |
| −0.12 | 0.0535 | 0.0384 | 0.0397 |
| −0.10 | 0.0379 | 0.0272 | 0.0286 |
| −0.08 | 0.0246 | 0.0177 | 0.0189 |
| −0.06 | 0.0140 | 0.0101 | 0.0109 |
| −0.04 | 0.0063 | 0.0045 | 0.0049 |
| −0.02 | 0.0016 | 0.0011 | 0.0012 |
| 0.00 | 0.0000 | 0.0000 | 0.0000 |
| 0.02 | 0.0016 | 0.0011 | 0.0012 |
| 0.04 | 0.0063 | 0.0045 | 0.0049 |
| 0.06 | 0.0140 | 0.0101 | 0.0109 |
| 0.08 | 0.0246 | 0.0177 | 0.0189 |
| 0.10 | 0.0379 | 0.0272 | 0.0286 |
| 0.12 | 0.0535 | 0.0384 | 0.0397 |
| 0.14 | 0.0712 | 0.0511 | 0.0515 |
| 0.16 | 0.0905 | 0.0650 | 0.0635 |
| 0.18 | 0.1109 | 0.0798 | 0.0748 |
| 0.20 | 0.1319 | 0.0951 | 0.0846 |
| 0.22 | 0.1529 | 0.1107 | 0.0923 |
| 0.24 | 0.1735 | 0.1263 | 0.0972 |

Its rises and masses are found in the same way.

| Along | Rise (meV) | Mass (mₑ) |
| --- | --- | --- |
| (−0.28, −0.95, −0.17) | 6.30 | 0.97 |
| (−0.95, 0.30, −0.12) | 4.50 | 1.4 |
| [−1 0 2] | 4.90 | 1.2 |

### Effective masses

The mass that counts for conduction averages over every valley and band that the carriers occupy. With one time τ between collisions, σ = ne²τ/m, so the calculated σ/τ and n give the tensor 1/m without any knowledge of τ.

For holes at 300 K, BoltzTraP2 returned these densities and conductivities, with σ/τ in 10¹⁶ S/(m s):

| Fermi level into the band (eV) | Holes per cm³ | xx | xy | xz | yy | yz | zz |
| --- | --- | --- | --- | --- | --- | --- | --- |
| −0.280 | 1.08×10¹⁶ | 0.0038 | 0.0001 | 0.0000 | 0.0011 | 0.0000 | 0.0001 |
| −0.260 | 2.34×10¹⁶ | 0.0082 | 0.0003 | 0.0000 | 0.0024 | 0.0000 | 0.0002 |
| −0.240 | 5.08×10¹⁶ | 0.0177 | 0.0006 | −0.0001 | 0.0053 | 0.0000 | 0.0003 |
| −0.220 | 1.10×10¹⁷ | 0.0384 | 0.0012 | −0.0002 | 0.0114 | 0.0000 | 0.0007 |
| −0.200 | 2.39×10¹⁷ | 0.0832 | 0.0027 | −0.0004 | 0.0248 | 0.0000 | 0.0016 |
| −0.180 | 5.17×10¹⁷ | 0.1804 | 0.0058 | −0.0008 | 0.0536 | 0.0000 | 0.0035 |
| −0.160 | 1.12×10¹⁸ | 0.3908 | 0.0126 | −0.0017 | 0.1162 | 0.0000 | 0.0076 |
| −0.140 | 2.43×10¹⁸ | 0.8462 | 0.0272 | −0.0038 | 0.2517 | −0.0001 | 0.0164 |
| −0.120 | 5.25×10¹⁸ | 1.8299 | 0.0587 | −0.0081 | 0.5445 | −0.0001 | 0.0355 |
| −0.100 | 1.13×10¹⁹ | 3.9461 | 0.1263 | −0.0176 | 1.1750 | −0.0002 | 0.0765 |
| −0.080 | 2.44×10¹⁹ | 8.4597 | 0.2687 | −0.0378 | 2.5229 | −0.0002 | 0.1641 |
| −0.060 | 5.20×10¹⁹ | 17.9149 | 0.5604 | −0.0806 | 5.3616 | 0.0012 | 0.3477 |

Between those rows, the 1.0×10¹⁷ holes per cm³ of a net doping of 10¹⁷ have this σ/τ, in the same unit:

```
    0.034875     0.001123    -0.000155
    0.001123     0.010371    -0.000003
   -0.000155    -0.000003     0.000676
```

Dividing by ne²/mₑ = 0.2818, also in that unit, gives 1/m in 1/mₑ:

```
    0.12376     0.00398    -0.00055
    0.00398     0.03680    -0.00001
   -0.00055    -0.00001     0.00240
```

Its principal masses are 8.1 along [1 0 0], 27 along [0 1 0] and over 30 along [0 1 2]. The conductivity mass of grains side by side is their harmonic mean, 18.4 mₑ. The Fermi level lies 0.222 eV from the edge, inside the gap, where one parabolic band of free electrons would hold 4.59×10¹⁵ per cm³. The density-of-states mass is therefore (1.00×10¹⁷/4.59×10¹⁵)^(2/3) = 7.80 mₑ.

With four different tenths of the k-points left out of the fit, though never the two at the edges, the conductivity mass is 18.41, 18.42, 18.41 and 18.42. Its largest change, 0.015 mₑ, is taken as the error from the sampling.

For electrons at 300 K, BoltzTraP2 returned these densities and conductivities, with σ/τ in 10¹⁶ S/(m s):

| Fermi level into the band (eV) | Electrons per cm³ | xx | xy | xz | yy | yz | zz |
| --- | --- | --- | --- | --- | --- | --- | --- |
| −0.196 | 1.33×10¹⁶ | 0.0230 | 0.0026 | 0.0009 | 0.0314 | 0.0019 | 0.0201 |
| −0.176 | 2.89×10¹⁶ | 0.0500 | 0.0056 | 0.0019 | 0.0681 | 0.0042 | 0.0435 |
| −0.156 | 6.25×10¹⁶ | 0.1082 | 0.0122 | 0.0042 | 0.1475 | 0.0090 | 0.0943 |
| −0.136 | 1.35×10¹⁷ | 0.2344 | 0.0263 | 0.0091 | 0.3195 | 0.0195 | 0.2041 |
| −0.116 | 2.93×10¹⁷ | 0.5073 | 0.0570 | 0.0197 | 0.6914 | 0.0422 | 0.4415 |
| −0.096 | 6.33×10¹⁷ | 1.0954 | 0.1232 | 0.0425 | 1.4931 | 0.0911 | 0.9527 |
| −0.076 | 1.36×10¹⁸ | 2.3550 | 0.2655 | 0.0910 | 3.2101 | 0.1956 | 2.0448 |
| −0.056 | 2.91×10¹⁸ | 5.0181 | 0.5679 | 0.1925 | 6.8402 | 0.4155 | 4.3415 |
| −0.036 | 6.11×10¹⁸ | 10.5038 | 1.1982 | 0.3964 | 14.3177 | 0.8639 | 9.0208 |
| −0.016 | 1.25×10¹⁹ | 21.2846 | 2.4656 | 0.7780 | 29.0126 | 1.7275 | 18.0153 |
| +0.004 | 2.43×10¹⁹ | 40.9550 | 4.8744 | 1.4116 | 55.8179 | 3.2431 | 33.7442 |
| +0.024 | 4.45×10¹⁹ | 73.4994 | 9.1301 | 2.2923 | 100.1260 | 5.5789 | 57.8472 |
| +0.044 | 7.60×10¹⁹ | 121.8940 | 16.0854 | 3.2401 | 165.8580 | 8.6515 | 89.2832 |

Between those rows, the 1.0×10¹⁷ electrons per cm³ of a net doping of 10¹⁷ have this σ/τ, in the same unit:

```
    0.1730     0.0194     0.0067
    0.0194     0.2359     0.0144
    0.0067     0.0144     0.1507
```

Dividing by ne²/mₑ = 0.2818, also in that unit, gives 1/m in 1/mₑ:

```
    0.614     0.069     0.024
    0.069     0.837     0.051
    0.024     0.051     0.535
```

Its principal masses are 1.2 along (0.28, 0.95, 0.17), 1.7 along (0.95, −0.30, 0.12) and 1.9 along [−1 0 2]. The conductivity mass of grains side by side is their harmonic mean, 1.51 mₑ. The Fermi level lies 0.144 eV from the edge, inside the gap, where one parabolic band of free electrons would hold 9.59×10¹⁶ per cm³. The density-of-states mass is therefore (1.00×10¹⁷/9.59×10¹⁶)^(2/3) = 1.03 mₑ.

With four different tenths of the k-points left out of the fit, though never the two at the edges, the conductivity mass is 1.515, 1.511, 1.510 and 1.507. Its largest change, 0.0045 mₑ, is taken as the error from the sampling. BoltzTraP2's four fits and sums, for both carriers, took 31 s on 4 CPUs (Intel Xeon @ 2.80GHz).

Hotter carriers reach further from the edge, where a band is no longer a parabola and other valleys begin:

| Carriers | T (K) | Lightest | Middle | Heaviest | Conductivity mass | Density-of-states mass |
| --- | --- | --- | --- | --- | --- | --- |
| holes | 300 | 8.07 | 27.3 | over 30 | 18.4 | 7.80 |
| holes | 600 | 11.7 | 23.0 | over 30 | 22.9 | 7.37 |
| holes | 900 | 13.8 | 25.3 | over 30 | 26.5 | 6.74 |
| electrons | 300 | 1.15 | 1.68 | 1.91 | 1.51 | 1.03 |
| electrons | 600 | 1.54 | 2.31 | 3.85 | 2.23 | 1.32 |
| electrons | 900 | 2.12 | 3.15 | 7.05 | 3.22 | 1.57 |

### The undoped crystal

A band holds carriers as N = 2(m kT/2πħ²)^(3/2) levels at its edge would, with m the density-of-states mass above. Heat then excites nᵢ = √(N_c N_v) exp(−E_g/2kT) of each kind. The gap is 2.976 eV, as these bands have it, and is kept at its value for atoms at rest.

| T (K) | N_c (per cm³) | N_v (per cm³) | E_g/2kT | nᵢ (per cm³) | Fermi level above the valence top (eV) |
| --- | --- | --- | --- | --- | --- |
| 300 | 2.62×10¹⁹ | 5.47×10²⁰ | 57.56 | 1.20×10⁻⁵ | 1.527 |
| 600 | 1.08×10²⁰ | 1.42×10²¹ | 28.78 | 1.24×10⁸ | 1.555 |
| 900 | 2.56×10²⁰ | 2.28×10²¹ | 19.19 | 3.55×10¹² | 1.573 |

### The Hall effect

With one kind of carrier alone, a Hall measurement gives n/r in place of the carriers' density n. With one time between collisions, the factor r is 1 for a single parabolic band, and departs from it where bands are warped or where light and heavy carriers conduct together. The sums were taken on a mesh of 135×75×45. For each carrier, S is the sum of v²(−∂f/∂E) along an axis, in 1/mₑ, and A is that of the slopes times the band's curvature in the plane of two axes, in 1/mₑ². For a field along axis 3, r₃ = A₁₂/(S₁S₂), and likewise for the others. None is given where the carriers would have to move along an axis with a mass over 3, since they would hop. A time that changes with energy would raise r. The fit and these sums took 24 s on 16 CPUs (AMD EPYC).

For electrons, axes 1, 2 and 3 lie along (−0.28, −0.95, −0.17), (−0.95, 0.30, −0.12) and [−1 0 2].

| T (K) | Per cm³ | S₁ | S₂ | S₃ | A₂₃ | A₁₃ | A₁₂ | r₁ | r₂ | r₃ |
| --- | --- | --- | --- | --- | --- | --- | --- | --- | --- | --- |
| 300 | 10¹⁷ | 0.8659 | 0.5956 | 0.5243 | 0.3339 | 0.4856 | 0.5300 | 1.07 | 1.07 | 1.03 |
| 300 | 10¹⁹ | 0.8564 | 0.5876 | 0.5077 | 0.3203 | 0.4672 | 0.5178 | 1.07 | 1.07 | 1.03 |
| 300 | 10²⁰ | 0.7853 | 0.5297 | 0.3865 | 0.2268 | 0.3396 | 0.4319 | 1.11 | 1.12 | 1.04 |
| 600 | 10¹⁷ | 0.6439 | 0.4319 | 0.2674 | 0.1519 | 0.2301 | 0.3169 | 1.32 | 1.35 | 1.14 |
| 600 | 10¹⁹ | 0.6390 | 0.4283 | 0.2618 | 0.1480 | 0.2245 | 0.3122 | 1.33 | 1.36 | 1.14 |
| 600 | 10²⁰ | 0.5983 | 0.3988 | 0.2178 | 0.1176 | 0.1815 | 0.2747 | 1.37 | 1.42 | 1.15 |
| 900 | 10¹⁷ | 0.4643 | 0.3152 | 0.1512 | 0.07658 | 0.1209 | 0.1882 | 1.64 | 1.77 | 1.29 |
| 900 | 10¹⁹ | 0.4617 | 0.3134 | 0.1492 | 0.07527 | 0.1191 | 0.1862 | 1.64 | 1.77 | 1.29 |
| 900 | 10²⁰ | 0.4393 | 0.2986 | 0.1329 | 0.06462 | 0.1037 | 0.1693 | 1.66 | 1.83 | 1.29 |

### Limits

A mass's error bar is its largest change when a tenth of the k-points is left out of the fit. That covers the sampling alone, and not the functional or the model. Any open shell's filling is the one in which the run settled, and wasn't compared with others. No Boltzmann mobility is given. Moments that heat has disordered would scatter the carriers and change their bands, which this calculation leaves out. Whether the crystal can be doped is a question for its defects.

## Thermoelectric transport in YMnCNO3 (S4)

The bands are VASP's, in r²SCAN, with a Hubbard U where the polymorph has one.

The values are those of state S4, which stands for the polymorph. The bands, and any rates of scattering, are those of the calculation of the carriers.

### From the bands alone

The Seebeck coefficient S is the mean entropy that a carrier takes with it, over its charge. It depends on how the time between collisions changes with energy, and not on its size, so with few carriers, all of one kind, the bands nearly settle it. Rigid bands are filled to each doping. Two simple models show how much it hangs on the scattering: one time for all carriers, and a rate in proportion to the density of states, as sound waves give. σ/τ is the conductivity for each second of that one time. A mean S is tr(σS)/tr σ, in which each direction counts by its conductivity, so off-diagonal terms can put it outside the three entries shown. The second model's rate can turn the sign of S, which is that model's doing and no prediction. Where heat excites about as many carriers as the doping gives, electrons and holes cancel in S, which then hangs on the gap and on the ratio of their times.

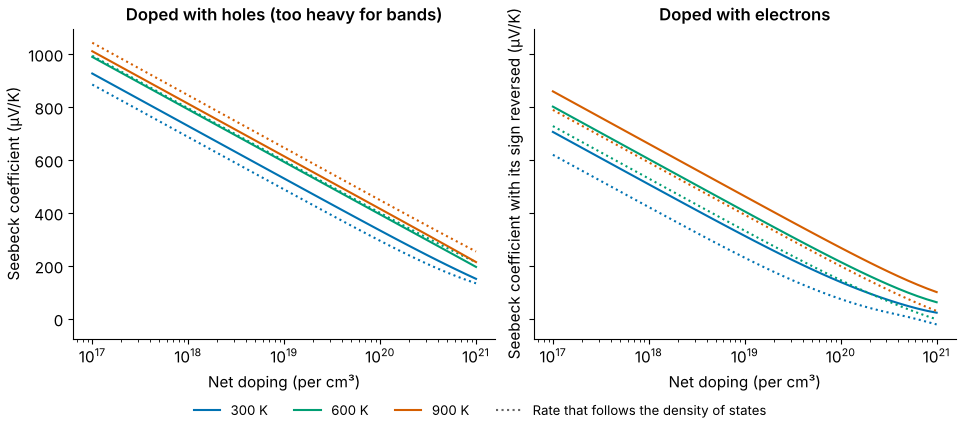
The Seebeck coefficient of YMnCNO3 (S4) from its bands alone, for grains side by side. Solid lines give every carrier the same time between collisions, and dotted ones a rate of scattering in proportion to the density of states. Where the carriers are too heavy for bands, the values are only formal.

With holes, which are too heavy for band transport, so that these are formal values, BoltzTraP2's sums give the following, with S in μV/K:

| T (K) | Net doping per cm³ | Fermi level into the band (eV) | S xx | S yy | S zz | Mean S | Mean S in the second model | σ/τ (S/(m s)) |
| --- | --- | --- | --- | --- | --- | --- | --- | --- |
| 300 | 10¹⁷ | −0.222 | +911 | +982 | +916 | +927 | +885 | 1.53×10¹⁴ |
| 300 | 3×10¹⁷ | −0.194 | +816 | +888 | +822 | +832 | +790 | 4.59×10¹⁴ |
| 300 | 10¹⁸ | −0.163 | +712 | +784 | +718 | +728 | +687 | 1.53×10¹⁵ |
| 300 | 3×10¹⁸ | −0.135 | +618 | +689 | +623 | +634 | +592 | 4.59×10¹⁵ |
| 300 | 10¹⁹ | −0.103 | +514 | +586 | +520 | +530 | +489 | 1.53×10¹⁶ |
| 300 | 3×10¹⁹ | −0.075 | +420 | +493 | +425 | +436 | +395 | 4.56×10¹⁶ |
| 300 | 10²⁰ | −0.042 | +316 | +393 | +322 | +334 | +295 | 1.50×10¹⁷ |
| 300 | 3×10²⁰ | −0.011 | +223 | +309 | +230 | +243 | +210 | 4.35×10¹⁷ |
| 300 | 10²¹ | +0.032 | +122 | +225 | +129 | +151 | +134 | 1.33×10¹⁸ |
| 600 | 10¹⁷ | −0.494 | +977 | +1015 | +953 | +989 | +994 | 1.23×10¹⁴ |
| 600 | 3×10¹⁷ | −0.438 | +882 | +921 | +859 | +895 | +899 | 3.69×10¹⁴ |
| 600 | 10¹⁸ | −0.375 | +778 | +817 | +755 | +791 | +795 | 1.23×10¹⁵ |
| 600 | 3×10¹⁸ | −0.318 | +684 | +722 | +660 | +696 | +701 | 3.69×10¹⁵ |
| 600 | 10¹⁹ | −0.256 | +580 | +619 | +556 | +593 | +597 | 1.23×10¹⁶ |
| 600 | 3×10¹⁹ | −0.199 | +486 | +524 | +462 | +498 | +503 | 3.68×10¹⁶ |
| 600 | 10²⁰ | −0.136 | +382 | +419 | +357 | +394 | +400 | 1.22×10¹⁷ |
| 600 | 3×10²⁰ | −0.076 | +288 | +323 | +261 | +300 | +308 | 3.62×10¹⁷ |
| 600 | 10²¹ | −0.004 | +187 | +212 | +152 | +196 | +214 | 1.16×10¹⁸ |
| 900 | 10¹⁷ | −0.778 | +1013 | +1009 | +968 | +1011 | +1043 | 1.06×10¹⁴ |
| 900 | 3×10¹⁷ | −0.693 | +918 | +914 | +874 | +916 | +948 | 3.19×10¹⁴ |
| 900 | 10¹⁸ | −0.600 | +814 | +810 | +770 | +812 | +845 | 1.06×10¹⁵ |
| 900 | 3×10¹⁸ | −0.514 | +720 | +715 | +675 | +718 | +750 | 3.19×10¹⁵ |
| 900 | 10¹⁹ | −0.421 | +616 | +612 | +571 | +614 | +646 | 1.06×10¹⁶ |
| 900 | 3×10¹⁹ | −0.335 | +521 | +517 | +477 | +519 | +552 | 3.18×10¹⁶ |
| 900 | 10²⁰ | −0.241 | +418 | +412 | +372 | +415 | +448 | 1.06×10¹⁷ |
| 900 | 3×10²⁰ | −0.153 | +323 | +316 | +276 | +320 | +355 | 3.14×10¹⁷ |
| 900 | 10²¹ | −0.049 | +221 | +204 | +167 | +214 | +254 | 1.01×10¹⁸ |

With four different tenths of the k-points left out of the fit, the mean S at 300 K and 10¹⁹ holes per cm³ is +530.0, +530.1, +530.0 and +530.0.

With electrons, BoltzTraP2's sums give the following, with S in μV/K:

| T (K) | Net doping per cm³ | Fermi level into the band (eV) | S xx | S yy | S zz | Mean S | Mean S in the second model | σ/τ (S/(m s)) |
| --- | --- | --- | --- | --- | --- | --- | --- | --- |
| 300 | 10¹⁷ | −0.144 | −716 | −716 | −678 | −706 | −620 | 1.87×10¹⁵ |
| 300 | 3×10¹⁷ | −0.115 | −622 | −621 | −584 | −611 | −525 | 5.59×10¹⁵ |
| 300 | 10¹⁸ | −0.084 | −518 | −518 | −480 | −508 | −422 | 1.86×10¹⁶ |
| 300 | 3×10¹⁸ | −0.055 | −425 | −424 | −386 | −414 | −329 | 5.57×10¹⁶ |
| 300 | 10¹⁹ | −0.022 | −324 | −323 | −284 | −313 | −231 | 1.83×10¹⁷ |
| 300 | 3×10¹⁹ | +0.011 | −237 | −236 | −194 | −225 | −149 | 5.32×10¹⁷ |
| 300 | 10²⁰ | +0.055 | −151 | −149 | −98 | −139 | −74 | 1.60×10¹⁸ |
| 300 | 3×10²⁰ | +0.113 | −85 | −82 | −14 | −73 | −25 | 3.76×10¹⁸ |
| 300 | 10²¹ | +0.214 | −34 | −19 | +34 | −23 | +21 | 6.95×10¹⁸ |
| 600 | 10¹⁷ | −0.361 | −816 | −811 | −751 | −802 | −728 | 1.26×10¹⁵ |
| 600 | 3×10¹⁷ | −0.304 | −721 | −716 | −657 | −707 | −633 | 3.78×10¹⁵ |
| 600 | 10¹⁸ | −0.242 | −618 | −613 | −553 | −603 | −530 | 1.26×10¹⁶ |
| 600 | 3×10¹⁸ | −0.185 | −523 | −518 | −458 | −509 | −435 | 3.77×10¹⁶ |
| 600 | 10¹⁹ | −0.122 | −420 | −415 | −355 | −406 | −333 | 1.25×10¹⁷ |
| 600 | 3×10¹⁹ | −0.063 | −327 | −322 | −261 | −313 | −241 | 3.67×10¹⁷ |
| 600 | 10²⁰ | +0.007 | −229 | −223 | −159 | −215 | −146 | 1.14×10¹⁸ |
| 600 | 3×10²⁰ | +0.082 | −146 | −139 | −71 | −133 | −69 | 2.88×10¹⁸ |
| 600 | 10²¹ | +0.193 | −71 | −65 | −20 | −63 | +2 | 6.12×10¹⁸ |
| 900 | 10¹⁷ | −0.609 | −870 | −868 | −810 | −859 | −789 | 8.74×10¹⁴ |
| 900 | 3×10¹⁷ | −0.523 | −775 | −773 | −716 | −765 | −695 | 2.62×10¹⁵ |
| 900 | 10¹⁸ | −0.430 | −671 | −670 | −612 | −661 | −591 | 8.74×10¹⁵ |
| 900 | 3×10¹⁸ | −0.345 | −577 | −575 | −517 | −566 | −496 | 2.62×10¹⁶ |
| 900 | 10¹⁹ | −0.251 | −473 | −471 | −414 | −463 | −393 | 8.68×10¹⁶ |
| 900 | 3×10¹⁹ | −0.164 | −379 | −378 | −320 | −369 | −299 | 2.57×10¹⁷ |
| 900 | 10²⁰ | −0.066 | −278 | −277 | −219 | −268 | −199 | 8.18×10¹⁷ |
| 900 | 3×10²⁰ | +0.032 | −189 | −189 | −134 | −181 | −112 | 2.18×10¹⁸ |
| 900 | 10²¹ | +0.162 | −101 | −108 | −81 | −101 | −30 | 5.22×10¹⁸ |

With four different tenths of the k-points left out of the fit, the mean S at 300 K and 10¹⁹ electrons per cm³ is −313.1, −313.2, −313.2 and −312.5.

### Limits

The error bar on a Seebeck coefficient from the bands alone is its largest change when a tenth of the k-points is left out of the fit. That covers the sampling alone, and not the functional or the model. U − J is 1.8 eV on Mn d, as fixed by matching HSE06's moment in this compound. The moments were started opposed, as in the lowest of the calculated orders, and the cell ended with 0.0 μB. That state is kept at every temperature. Any open shell's filling is the one in which the run settled, and wasn't compared with others. No power factor is given. Moments that heat has disordered would scatter the carriers and change their bands, which this calculation leaves out. The holes are so heavy that they may hop, and the Seebeck coefficient of a band then doesn't apply. The bands are taken as rigid, and as they are at 0 K. Whether the crystal can be doped so far, or survives these temperatures, isn't decided here.
